# Simulated properties of Lu6GeAu, polymorph F2

Lu6GeAu is treated as an alloy, with no charges. A structure search gave the polymorphs and their orderings their names. “The learned potential” is the interatomic potential of that search. These logs supplement a report on the compound, whose other calculations supply the inputs that aren't derived here.

F2-1, one ordering of polymorph F2, as relaxed in r²SCAN+rVV10 with no U, in fractional coordinates:
C2; a 18.205, b 12.057, c 11.376, α 90.0, β 102.2, γ 90.0
Lu 4c 0.504 0.946 0.670
Lu 4c 0.254 0.805 0.919
Lu 4c 0.596 0.225 0.716
Lu 4c 0.347 0.022 0.467
Lu 4c 0.154 0.014 0.406
Lu 4c 0.405 0.230 0.655
Lu 2a 0.500 0.903 0.000
Lu 4c 0.249 0.850 0.248
Lu 4c 0.600 0.752 0.533
Lu 4c 0.350 0.996 0.783
Lu 4c 0.150 0.998 0.715
Lu 4c 0.245 0.801 0.581
Lu 4c 0.593 0.736 0.845
Lu 4c 0.404 0.723 0.786
Lu 4c 0.505 0.446 0.171
Lu 4c 0.845 0.025 0.970
Lu 4c 0.655 0.017 0.907
Lu 2b 0.500 0.403 0.500
Lu 4c 0.598 0.254 0.030
Ge 2a 0.500 0.635 0.000
Ge 4c 0.250 0.141 0.607
Ge 4c 0.250 0.113 0.250
Ge 2b 0.500 0.135 0.500
Au 4c 0.499 0.112 0.861
Au 4c 0.500 0.612 0.639
Au 4c 0.750 0.140 0.114
Lu has 13 or 14 neighbours at 2.88–3.91 Å; Ge has 8 or 9 neighbours at 2.88–3.23 Å (uncounted ones from 3.17, among them Au); Au has 8 neighbours at 2.90–3.06 Å (uncounted ones from 3.15, among them Au).

F2-6, an ordering of polymorph F2, as partly relaxed in r²SCAN+rVV10 with no U, in fractional coordinates:
C2; a 18.157, b 11.957, c 11.563, α 90.0, β 102.4, γ 90.0
Lu 4c 0.254 0.195 0.418
Lu 4c 0.504 0.554 0.662
Lu 4c 0.844 0.975 0.463
Lu 4c 0.594 0.775 0.212
Lu 4c 0.405 0.763 0.151
Lu 4c 0.655 0.985 0.405
Lu 4c 0.251 0.155 0.752
Lu 2a 0.500 0.580 0.000
Lu 4c 0.350 0.999 0.285
Lu 4c 0.600 0.749 0.534
Lu 4c 0.151 0.003 0.220
Lu 4c 0.247 0.196 0.081
Lu 4c 0.595 0.265 0.349
Lu 4c 0.403 0.271 0.286
Lu 4c 0.505 0.057 0.168
Lu 4c 0.346 0.979 0.966
Lu 4c 0.156 0.983 0.900
Lu 2b 0.500 0.097 0.500
Lu 4c 0.597 0.260 0.034
Ge 4c 0.252 0.886 0.751
Ge 4c 0.499 0.389 0.158
Ge 2a 0.500 0.868 0.000
Ge 2b 0.500 0.361 0.500
Au 4c 0.500 0.888 0.359
Au 4c 0.750 0.862 0.610
Au 4c 0.250 0.865 0.109
Lu has 12 to 14 neighbours at 2.87–3.94 Å (uncounted ones from 3.44); Ge has 8 or 9 neighbours at 2.87–3.44 Å; Au has 8 neighbours at 2.90–3.03 Å.

A calculation below may use another cell or other axes, or relax the structure again.

## Charges and bonding of Lu6GeAu in polymorph F2

Values are for ordering F2-1 (C2) alone. It stands for 85% of this polymorph's weight at 300 K, which includes any orderings that have no DFT of their own.

Bader's analysis divides space at the surfaces across which the electron density has no gradient, so that each nucleus has a basin. The basins were found in the density of all electrons, rebuilt from the projector-augmented waves, with the weights of Yu and Trinkle in critic2. The smooth valence density was then added up in them, since a grid can't resolve the cusps at the nuclei.

The cell has 48 atoms, and these vectors in Å, which fix the axes x, y and z and all fractional coordinates: a₁ = (9.1025, -6.0283, 0.0019); a₂ = (9.1025, 6.0283, 0.0019); a₃ = (-2.4022, 0.0000, 11.1192). The density is that of r²SCAN+rVV10 in VASP at 600 eV, on a 4×4×3 mesh of k-points, and is tabulated on a grid of 192×192×192 points.

```
       N       E                     dE             d eps       ncg     rms          rms(c)
DAV:   1    -0.174622710003E+04   -0.17462E+04   -0.29814E+01 34488   0.405E+01    0.150E+01
DAV:   2    -0.174385417633E+04    0.23729E+01   -0.19163E+01 28928   0.381E+01    0.677E+00
DAV:   3    -0.174337908326E+04    0.47509E+00   -0.44139E+00 30272   0.126E+01    0.759E+00
DAV:   4    -0.174355106880E+04   -0.17199E+00   -0.21399E+00 28848   0.992E+00    0.620E+00
DAV:   5    -0.174361427997E+04   -0.63211E-01   -0.45517E-01 25112   0.123E+01    0.313E+00
DAV:   6    -0.174365133613E+04   -0.37056E-01   -0.47323E-01 27104   0.671E+00    0.119E+00
DAV:   7    -0.174368337999E+04   -0.32044E-01   -0.51000E-01 27208   0.484E+00    0.720E-01
DAV:   8    -0.174371675269E+04   -0.33373E-01   -0.38172E-01 29368   0.375E+00    0.622E-01
DAV:   9    -0.174373427462E+04   -0.17522E-01   -0.21167E-01 24576   0.234E+00    0.369E-01
DAV:  10    -0.174373899292E+04   -0.47183E-02   -0.68593E-02 27600   0.176E+00    0.256E-01
DAV:  11    -0.174374919325E+04   -0.10200E-01   -0.86667E-02 25736   0.121E+00    0.350E-01
DAV:  12    -0.174375245781E+04   -0.32646E-02   -0.34258E-02 25776   0.996E-01    0.165E-01
DAV:  13    -0.174375767631E+04   -0.52185E-02   -0.52577E-02 35592   0.522E-01    0.140E-01
DAV:  14    -0.174375784193E+04   -0.16562E-03   -0.34506E-03 26928   0.359E-01    0.117E-01
DAV:  15    -0.174375805421E+04   -0.21229E-03   -0.17658E-03 29280   0.350E-01    0.902E-02
DAV:  16    -0.174375822670E+04   -0.17249E-03   -0.49849E-04 23176   0.279E-01    0.616E-02
DAV:  17    -0.174375834711E+04   -0.12041E-03   -0.12429E-03 20144   0.146E-01    0.488E-02
DAV:  18    -0.174375854995E+04   -0.20285E-03   -0.20949E-03 17336   0.105E-01    0.955E-02
DAV:  19    -0.174375858619E+04   -0.36238E-04   -0.19197E-04 16880   0.898E-02    0.114E-01
DAV:  20    -0.174375854672E+04    0.39466E-04   -0.10347E-04 16424   0.153E-01    0.931E-02
DAV:  21    -0.174375847030E+04    0.76427E-04   -0.21279E-05 12008   0.199E-01    0.766E-02
DAV:  22    -0.174375841294E+04    0.57357E-04   -0.57566E-05 17536   0.331E-01    0.503E-02
DAV:  23    -0.174375842407E+04   -0.11132E-04   -0.15122E-04 20392   0.426E-02    0.441E-02
DAV:  24    -0.174375842321E+04    0.86142E-06   -0.11222E-05 11592   0.382E-02
   1 F= -.17437584E+04 E0= -.17436492E+04  d E =-.218537E+00
```

This is critic2's table, with the atoms in order of atomic number. Volumes are in bohr³, each of 0.14818 Å³. The last column has the valence electrons in each basin, and the columns cp, ncp and mult, which label the sites, aren't used. Nor are Pop and Lap, the sums of the whole density and its Laplacian, which the cusps spoil.

```
* Integrated atomic properties
# Integrable properties 1 to 4
# Id   cp   ncp   Name  Z   mult     Volume            Pop             Lap          electrons
  1    1    1      Ge   32  --   2.18555643E+02  6.30670124E+01 -4.97473709E+00  1.63867432E+01
  2    2    2      Ge   32  --   2.11531961E+02  3.35697328E+01 -1.40783282E+01  1.61341471E+01
  3    3    2      Ge   32  --   2.11531961E+02  3.35697328E+01 -1.40783282E+01  1.61341471E+01
  4    4    3      Ge   32  --   2.20812690E+02  3.43314663E+01 -9.47500948E+00  1.63889290E+01
  5    5    4      Ge   32  --   2.18086368E+02  4.86754046E+01  1.39751600E+01  1.63681432E+01
  6    6    3      Ge   32  --   2.20812690E+02  3.43314663E+01 -9.47500949E+00  1.63889290E+01
  7    7    5      Lu   71  --   1.53815794E+02  6.70118667E+01  2.71673598E+00  2.41477250E+01
  8    8    6      Lu   71  --   1.56715485E+02  6.70369420E+01  1.89710479E-01  2.41866350E+01
  9    9    7      Lu   71  --   1.51024828E+02  6.72223399E+01  8.82237839E-02  2.41814039E+01
  10   10   8      Lu   71  --   1.57478438E+02  6.72487437E+01 -3.43676655E+00  2.43000936E+01
  11   11   9      Lu   71  --   1.54262846E+02  7.12248061E+01  8.33929460E+00  2.42146861E+01
  12   12   10     Lu   71  --   1.50995552E+02  6.88967429E+01 -1.70947276E+00  2.41690414E+01
  13   13   11     Lu   71  --   1.51754037E+02  6.85566573E+01  1.64540961E-01  2.41744614E+01
  14   14   12     Lu   71  --   1.56347163E+02  6.80119834E+01  3.61700873E-01  2.42036992E+01
  15   15   13     Lu   71  --   1.57676930E+02  6.81524386E+01  3.84104276E+00  2.42668201E+01
  16   16   14     Lu   71  --   1.61336302E+02  6.82677905E+01 -1.82426606E+00  2.43386314E+01
  17   17   15     Lu   71  --   1.59616735E+02  6.79296257E+01  1.94297155E+00  2.43061773E+01
  18   18   13     Lu   71  --   1.57676930E+02  6.81524386E+01  3.84104276E+00  2.42668201E+01
  19   19   5      Lu   71  --   1.53815794E+02  6.70118667E+01  2.71673598E+00  2.41477250E+01
  20   20   16     Lu   71  --   1.59477654E+02  6.76975643E+01 -9.29110536E-01  2.42345196E+01
  21   21   17     Lu   71  --   1.52215324E+02  6.77056957E+01  3.92485510E+00  2.41888623E+01
  22   22   9      Lu   71  --   1.54262846E+02  7.12248061E+01  8.33929461E+00  2.42146861E+01
  23   23   8      Lu   71  --   1.57478438E+02  6.72487437E+01 -3.43676655E+00  2.43000936E+01
  24   24   18     Lu   71  --   1.47925771E+02  6.85028327E+01  2.55246264E+00  2.41282228E+01
  25   25   19     Lu   71  --   1.51998451E+02  6.76148752E+01 -6.73476338E-01  2.41064493E+01
  26   26   16     Lu   71  --   1.59477654E+02  6.76975643E+01 -9.29110541E-01  2.42345196E+01
  27   27   18     Lu   71  --   1.47925771E+02  6.85028327E+01  2.55246264E+00  2.41282228E+01
  28   28   20     Lu   71  --   1.56861718E+02  6.87757911E+01  8.63821252E+00  2.42877970E+01
  29   29   21     Lu   71  --   1.53366860E+02  6.86903391E+01  1.69767747E+00  2.42072693E+01
  30   30   17     Lu   71  --   1.52215324E+02  6.77056957E+01  3.92485510E+00  2.41888623E+01
  31   31   22     Lu   71  --   1.55292578E+02  6.91839006E+01  6.49373390E+00  2.42243732E+01
  32   32   12     Lu   71  --   1.56347163E+02  6.80119834E+01  3.61700872E-01  2.42036992E+01
  33   33   23     Lu   71  --   1.55754355E+02  6.90096140E+01  2.04281143E-01  2.42508981E+01
  34   34   15     Lu   71  --   1.59616735E+02  6.79296257E+01  1.94297155E+00  2.43061773E+01
  35   35   14     Lu   71  --   1.61336302E+02  6.82677905E+01 -1.82426606E+00  2.43386314E+01
  36   36   23     Lu   71  --   1.55754355E+02  6.90096140E+01  2.04281144E-01  2.42508981E+01
  37   37   19     Lu   71  --   1.51998451E+02  6.76148752E+01 -6.73476342E-01  2.41064493E+01
  38   38   6      Lu   71  --   1.56715485E+02  6.70369420E+01  1.89710475E-01  2.41866350E+01
  39   39   10     Lu   71  --   1.50995552E+02  6.88967429E+01 -1.70947276E+00  2.41690414E+01
  40   40   21     Lu   71  --   1.53366860E+02  6.86903391E+01  1.69767747E+00  2.42072693E+01
  41   41   20     Lu   71  --   1.56861718E+02  6.87757911E+01  8.63821252E+00  2.42877970E+01
  42   42   7      Lu   71  --   1.51024828E+02  6.72223399E+01  8.82237852E-02  2.41814039E+01
  43   43   24     Au   79  --   2.23662337E+02  7.68276602E+01 -2.17494211E+00  2.13927222E+01
  44   44   25     Au   79  --   2.25250767E+02  7.68162368E+01 -9.60335879E+00  2.14196731E+01
  45   45   26     Au   79  --   2.25239450E+02  9.09515544E+01  1.86777108E+00  2.13237997E+01
  46   46   25     Au   79  --   2.25250767E+02  7.68162368E+01 -9.60335878E+00  2.14196731E+01
  47   47   26     Au   79  --   2.25239450E+02  9.09515544E+01  1.86777108E+00  2.13237997E+01
  48   48   24     Au   79  --   2.23662337E+02  7.68276602E+01 -2.17494211E+00  2.13927222E+01
  49    --   --    ??   --  --   1.11422209E+00  2.12384595E-02 -2.20213887E-01  2.12374737E-02
  50    --   --    ??   --  --   1.11422208E+00  2.12384595E-02 -2.20213884E-01  2.12374737E-02
  51    --   --    ??   --  --   2.39836106E+00  4.43209298E-02 -1.22275287E-01  4.43140636E-02
  52    --   --    ??   --  --   1.72496306E-01  3.08660202E-03 -1.64130507E-02  3.08672017E-03
------------------------------------------------------------------------------------------------
  Sum                            8.23522275E+03  3.19256614E+03 -5.48878616E-11  1.09800000E+03
```

critic2 took 26.9 s, reading the grids included, with 16 threads (AMD EPYC).

The basins hold 1097.999 of the cell's 1098 valence electrons, and fill 1220.33 of its 1220.33 Å³. An atom's charge is the valence count that the calculation gives it, less the electrons N in its basin. Its radius is that of a sphere of the basin's volume.

| Site | Atoms | Fractional position | Valence | N | Charge (e) | Volume (Å³) | Radius (Å) |
| --- | --- | --- | --- | --- | --- | --- | --- |
| Lu1 | 2 | 0.558 0.450 0.670 | 25 | 24.148 | +0.852 | 22.79 | 1.76 |
| Lu2 | 2 | 0.449 0.059 0.919 | 25 | 24.187 | +0.813 | 23.22 | 1.77 |
| Lu3 | 2 | 0.371 0.821 0.716 | 25 | 24.181 | +0.819 | 22.38 | 1.75 |
| Lu4 | 2 | 0.325 0.369 0.467 | 25 | 24.300 | +0.700 | 23.34 | 1.77 |
| Lu5 | 2 | 0.140 0.168 0.406 | 25 | 24.215 | +0.785 | 22.86 | 1.76 |
| Lu6 | 2 | 0.175 0.636 0.655 | 25 | 24.169 | +0.831 | 22.38 | 1.75 |
| Lu7 | 1 | 0.597 0.403 0.000 | 25 | 24.174 | +0.826 | 22.49 | 1.75 |
| Lu8 | 2 | 0.400 0.099 0.248 | 25 | 24.204 | +0.796 | 23.17 | 1.77 |
| Lu9 | 2 | 0.848 0.351 0.533 | 25 | 24.267 | +0.733 | 23.37 | 1.77 |
| Lu10 | 2 | 0.353 0.346 0.783 | 25 | 24.339 | +0.661 | 23.91 | 1.79 |
| Lu11 | 2 | 0.152 0.148 0.715 | 25 | 24.306 | +0.694 | 23.65 | 1.78 |
| Lu12 | 2 | 0.444 0.046 0.581 | 25 | 24.235 | +0.765 | 23.63 | 1.78 |
| Lu13 | 2 | 0.857 0.329 0.845 | 25 | 24.189 | +0.811 | 22.56 | 1.75 |
| Lu14 | 2 | 0.681 0.127 0.786 | 25 | 24.128 | +0.872 | 21.92 | 1.74 |
| Lu15 | 2 | 0.060 0.951 0.171 | 25 | 24.106 | +0.894 | 22.52 | 1.75 |
| Lu16 | 2 | 0.820 0.871 0.970 | 25 | 24.288 | +0.712 | 23.24 | 1.77 |
| Lu17 | 2 | 0.638 0.672 0.907 | 25 | 24.207 | +0.793 | 22.73 | 1.76 |
| Lu18 | 1 | 0.097 0.903 0.500 | 25 | 24.224 | +0.776 | 23.01 | 1.76 |
| Lu19 | 2 | 0.344 0.852 0.030 | 25 | 24.251 | +0.749 | 23.08 | 1.77 |
| Ge1 | 1 | 0.865 0.135 0.000 | 14 | 16.387 | -2.387 | 32.39 | 1.98 |
| Ge2 | 2 | 0.110 0.391 0.607 | 14 | 16.134 | -2.134 | 31.35 | 1.96 |
| Ge3 | 2 | 0.137 0.363 0.250 | 14 | 16.389 | -2.389 | 32.72 | 1.98 |
| Ge4 | 1 | 0.365 0.635 0.500 | 14 | 16.368 | -2.368 | 32.32 | 1.98 |
| Au1 | 2 | 0.387 0.611 0.861 | 19 | 21.393 | -2.393 | 33.14 | 1.99 |
| Au2 | 2 | 0.888 0.113 0.639 | 19 | 21.420 | -2.420 | 33.38 | 2.00 |
| Au3 | 2 | 0.610 0.890 0.114 | 19 | 21.324 | -2.324 | 33.38 | 2.00 |

The density also has 4 maxima away from the nuclei, whose 0.09 electrons a cell belong to no atom here. The largest holds 0.04.

For an error bar the charges were found again in r²SCAN with lighter settings: 500 eV, a 3×3×2 mesh, a grid of 150×150×160 points and no rVV10.

```
* Integrated atomic properties
# Integrable properties 1 to 4
# Id   cp   ncp   Name  Z   mult     Volume            Pop             Lap          electrons
  1    1    1      Ge   32  --   2.18639410E+02  3.45896791E+01 -6.10541592E+00  1.63883856E+01
  2    2    2      Ge   32  --   2.11437664E+02  3.32154104E+01  7.35411919E+00  1.61344714E+01
  3    3    2      Ge   32  --   2.11437664E+02  3.32154104E+01  7.35411919E+00  1.61344714E+01
  4    4    3      Ge   32  --   2.20979480E+02  3.33883875E+01  1.84064805E+00  1.63927199E+01
  5    5    4      Ge   32  --   2.18158034E+02  3.63882640E+01  9.33637075E+00  1.63697655E+01
  6    6    3      Ge   32  --   2.20979480E+02  3.33883875E+01  1.84064805E+00  1.63927199E+01
  7    7    5      Lu   71  --   1.54733635E+02  6.69276400E+01  1.22289814E+00  2.41622883E+01
  8    8    6      Lu   71  --   1.57811180E+02  7.04916108E+01 -1.86074628E+00  2.42044760E+01
  9    9    7      Lu   71  --   1.50965774E+02  6.59984433E+01  1.99730323E+00  2.41807511E+01
  10   10   8      Lu   71  --   1.56128735E+02  6.64086277E+01 -6.40658177E+00  2.42768066E+01
  11   11   9      Lu   71  --   1.53971025E+02  7.63561199E+01  8.48979924E+00  2.42108506E+01
  12   12   10     Lu   71  --   1.50957778E+02  6.64242173E+01  3.80104939E+00  2.41698059E+01
  13   13   11     Lu   71  --   1.54223268E+02  6.70746195E+01 -1.75868197E+00  2.42192927E+01
  14   14   12     Lu   71  --   1.58648066E+02  7.12455308E+01 -7.89987547E+00  2.42437918E+01
  15   15   13     Lu   71  --   1.57069401E+02  6.96958423E+01 -5.34838202E+00  2.42570298E+01
  16   16   14     Lu   71  --   1.59700283E+02  7.49098256E+01 -8.51718250E+00  2.43110148E+01
  17   17   15     Lu   71  --   1.58302929E+02  6.91680602E+01 -2.52995753E+00  2.42833033E+01
  18   18   13     Lu   71  --   1.57069401E+02  6.96958423E+01 -5.34838202E+00  2.42570298E+01
  19   19   5      Lu   71  --   1.54733635E+02  6.69276400E+01  1.22289814E+00  2.41622883E+01
  20   20   16     Lu   71  --   1.60781432E+02  6.97926017E+01 -1.54623385E+00  2.42549711E+01
  21   21   17     Lu   71  --   1.51939303E+02  6.57509923E+01  2.97358698E+00  2.41845585E+01
  22   22   9      Lu   71  --   1.53971025E+02  7.63561199E+01  8.48979925E+00  2.42108506E+01
  23   23   8      Lu   71  --   1.56128735E+02  6.64086277E+01 -6.40658179E+00  2.42768066E+01
  24   24   18     Lu   71  --   1.48156242E+02  7.04197092E+01  1.47941097E+00  2.41325284E+01
  25   25   19     Lu   71  --   1.53228130E+02  6.67559050E+01 -8.94761520E-01  2.41267067E+01
  26   26   16     Lu   71  --   1.60781432E+02  6.97926017E+01 -1.54623385E+00  2.42549711E+01
  27   27   18     Lu   71  --   1.48156242E+02  7.04197092E+01  1.47941098E+00  2.41325284E+01
  28   28   20     Lu   71  --   1.55370775E+02  6.88664155E+01  1.66138639E+00  2.42607383E+01
  29   29   21     Lu   71  --   1.53115195E+02  6.74121407E+01 -8.08084601E+00  2.42035306E+01
  30   30   17     Lu   71  --   1.51939303E+02  6.57509923E+01  2.97358698E+00  2.41845585E+01
  31   31   22     Lu   71  --   1.55357793E+02  6.73819954E+01 -1.91068261E+00  2.42226923E+01
  32   32   12     Lu   71  --   1.58648066E+02  7.12455308E+01 -7.89987546E+00  2.42437918E+01
  33   33   23     Lu   71  --   1.54571651E+02  6.72379703E+01  1.06481009E+00  2.42300275E+01
  34   34   15     Lu   71  --   1.58302929E+02  6.91680602E+01 -2.52995754E+00  2.42833033E+01
  35   35   14     Lu   71  --   1.59700283E+02  7.49098256E+01 -8.51718250E+00  2.43110148E+01
  36   36   23     Lu   71  --   1.54571651E+02  6.72379703E+01  1.06481009E+00  2.42300275E+01
  37   37   19     Lu   71  --   1.53228130E+02  6.67559050E+01 -8.94761520E-01  2.41267067E+01
  38   38   6      Lu   71  --   1.57811180E+02  7.04916108E+01 -1.86074628E+00  2.42044760E+01
  39   39   10     Lu   71  --   1.50957778E+02  6.64242173E+01  3.80104938E+00  2.41698059E+01
  40   40   21     Lu   71  --   1.53115195E+02  6.74121407E+01 -8.08084601E+00  2.42035306E+01
  41   41   20     Lu   71  --   1.55370775E+02  6.88664155E+01  1.66138639E+00  2.42607383E+01
  42   42   7      Lu   71  --   1.50965774E+02  6.59984433E+01  1.99730324E+00  2.41807511E+01
  43   43   24     Au   79  --   2.23549258E+02  8.47871980E+01  6.21588876E+00  2.13894011E+01
  44   44   25     Au   79  --   2.25190574E+02  9.01911864E+01 -1.07259196E+00  2.14180684E+01
  45   45   26     Au   79  --   2.25155051E+02  7.54968553E+01  5.61523575E+00  2.13235632E+01
  46   46   25     Au   79  --   2.25190574E+02  9.01911864E+01 -1.07259196E+00  2.14180684E+01
  47   47   26     Au   79  --   2.25155051E+02  7.54968553E+01  5.61523575E+00  2.13235632E+01
  48   48   24     Au   79  --   2.23549258E+02  8.47871980E+01  6.21588876E+00  2.13894011E+01
  49    --   --    ??   --  --   3.08060426E+00  5.73766532E-02  4.22191705E-01  5.73711072E-02
  50    --   --    ??   --  --   1.11826007E+00  1.98465847E-02  4.49131740E-01  1.98467970E-02
  51    --   --    ??   --  --   1.11826007E+00  1.98465847E-02  4.49131742E-01  1.98467970E-02
------------------------------------------------------------------------------------------------
  Sum                            8.23522275E+03  3.18741301E+03  3.71132569E-11  1.09800001E+03
```

critic2 took 12.3 s, reading the grids included, with 16 threads (AMD EPYC).

The error bar is the size of the change in each element's mean. It covers the settings, but neither the functional nor the choice of how to divide space.

| Element | First run (e) | Lighter settings (e) | ± |
| --- | --- | --- | --- |
| Lu | +0.782 | +0.783 | 0.000 |
| Ge | -2.300 | -2.302 | 0.002 |
| Au | -2.379 | -2.377 | 0.002 |

Hirshfeld's rule divides space otherwise. It shares the density at each point among the atoms in proportion to their free, neutral densities, and usually gives smaller charges. Here it was applied to the smooth valence density of the first run.

```
* Integrated atomic properties
# Integrable properties 1 to 4
# Id   cp   ncp   Name  Z   mult     Volume            Pop             Lap          electrons
  1    1    1      Ge   32  --   1.29020586E+02  6.09648435E+01 -1.57496496E+00  1.42802357E+01
  2    2    2      Ge   32  --   1.29679544E+02  3.16862863E+01 -8.99221561E-01  1.42455931E+01
  3    3    2      Ge   32  --   1.29679544E+02  3.16862863E+01 -8.99221561E-01  1.42455931E+01
  4    4    3      Ge   32  --   1.29916242E+02  3.22171333E+01 -1.06783646E+00  1.42701878E+01
  5    5    4      Ge   32  --   1.29008901E+02  4.65818205E+01 -1.31598768E+00  1.42702647E+01
  6    6    3      Ge   32  --   1.29916242E+02  3.22171333E+01 -1.06783646E+00  1.42701878E+01
  7    7    5      Lu   71  --   1.90708899E+02  6.78214343E+01  5.81967479E-01  2.49530161E+01
  8    8    6      Lu   71  --   1.91708086E+02  6.78078109E+01  5.61336231E-01  2.49533828E+01
  9    9    7      Lu   71  --   1.83324313E+02  6.79819928E+01  6.30640475E-01  2.49377103E+01
  10   10   8      Lu   71  --   1.83464830E+02  6.78732110E+01  3.94743837E-01  2.49258622E+01
  11   11   9      Lu   71  --   1.83527020E+02  7.19446344E+01  5.76628210E-01  2.49312813E+01
  12   12   10     Lu   71  --   1.82720711E+02  6.96674968E+01  6.56929388E-01  2.49360768E+01
  13   13   11     Lu   71  --   1.85931455E+02  6.93593668E+01  8.21578250E-01  2.49686064E+01
  14   14   12     Lu   71  --   1.88359361E+02  6.87509127E+01  5.95118330E-01  2.49388453E+01
  15   15   13     Lu   71  --   1.83549270E+02  6.88478683E+01  8.68179993E-01  2.49524472E+01
  16   16   14     Lu   71  --   1.84471464E+02  6.88913746E+01  8.23481048E-01  2.49540582E+01
  17   17   15     Lu   71  --   1.84461416E+02  6.85867202E+01  8.32441522E-01  2.49548867E+01
  18   18   13     Lu   71  --   1.83549270E+02  6.88478683E+01  8.68179993E-01  2.49524472E+01
  19   19   5      Lu   71  --   1.90708899E+02  6.78214343E+01  5.81967479E-01  2.49530161E+01
  20   20   16     Lu   71  --   1.91017310E+02  6.83950922E+01  2.99809796E-01  2.49328567E+01
  21   21   17     Lu   71  --   1.83254934E+02  6.84639373E+01  8.76609130E-01  2.49397224E+01
  22   22   9      Lu   71  --   1.83527020E+02  7.19446344E+01  5.76628210E-01  2.49312813E+01
  23   23   8      Lu   71  --   1.83464830E+02  6.78732110E+01  3.94743837E-01  2.49258622E+01
  24   24   18     Lu   71  --   1.82818049E+02  6.93137739E+01  6.70226291E-01  2.49357805E+01
  25   25   19     Lu   71  --   1.91340329E+02  6.84655362E+01  6.14603345E-01  2.49527720E+01
  26   26   16     Lu   71  --   1.91017310E+02  6.83950922E+01  2.99809796E-01  2.49328567E+01
  27   27   18     Lu   71  --   1.82818049E+02  6.93137739E+01  6.70226291E-01  2.49357805E+01
  28   28   20     Lu   71  --   1.83230546E+02  6.94284560E+01  6.59664103E-01  2.49369016E+01
  29   29   21     Lu   71  --   1.83337220E+02  6.94392229E+01  8.19698717E-01  2.49485565E+01
  30   30   17     Lu   71  --   1.83254934E+02  6.84639373E+01  8.76609130E-01  2.49397224E+01
  31   31   22     Lu   71  --   1.86912407E+02  6.99243035E+01  8.00295343E-01  2.49565000E+01
  32   32   12     Lu   71  --   1.88359361E+02  6.87509127E+01  5.95118330E-01  2.49388453E+01
  33   33   23     Lu   71  --   1.83217462E+02  6.97384707E+01  1.05453737E+00  2.49661092E+01
  34   34   15     Lu   71  --   1.84461416E+02  6.85867202E+01  8.32441522E-01  2.49548867E+01
  35   35   14     Lu   71  --   1.84471464E+02  6.88913746E+01  8.23481048E-01  2.49540582E+01
  36   36   23     Lu   71  --   1.83217462E+02  6.97384707E+01  1.05453737E+00  2.49661092E+01
  37   37   19     Lu   71  --   1.91340329E+02  6.84655362E+01  6.14603344E-01  2.49527720E+01
  38   38   6      Lu   71  --   1.91708086E+02  6.78078109E+01  5.61336231E-01  2.49533828E+01
  39   39   10     Lu   71  --   1.82720711E+02  6.96674968E+01  6.56929388E-01  2.49360768E+01
  40   40   21     Lu   71  --   1.83337220E+02  6.94392229E+01  8.19698717E-01  2.49485565E+01
  41   41   20     Lu   71  --   1.83230546E+02  6.94284560E+01  6.59664103E-01  2.49369016E+01
  42   42   7      Lu   71  --   1.83324313E+02  6.79819928E+01  6.30640475E-01  2.49377103E+01
  43   43   24     Au   79  --   1.28792443E+02  7.44701471E+01 -2.92405932E+00  1.90717084E+01
  44   44   25     Au   79  --   1.28931266E+02  7.44332351E+01 -2.92491305E+00  1.90729571E+01
  45   45   26     Au   79  --   1.30343984E+02  8.86431579E+01 -3.06604535E+00  1.90514855E+01
  46   46   25     Au   79  --   1.28931266E+02  7.44332351E+01 -2.92491305E+00  1.90729571E+01
  47   47   26     Au   79  --   1.30343984E+02  8.86431579E+01 -3.06604535E+00  1.90514855E+01
  48   48   24     Au   79  --   1.28792443E+02  7.44701471E+01 -2.92405932E+00  1.90717084E+01
------------------------------------------------------------------------------------------------
  Sum                            8.23522275E+03  3.19256614E+03 -7.65576669E-09  1.09800000E+03
```

critic2 took 55.3 s, reading the grids included, with 16 threads (AMD EPYC).

| Element | Valence | Mean N | Hirshfeld charge (e) | Bader charge (e) |
| --- | --- | --- | --- | --- |
| Lu | 25 | 24.945 | +0.055 | +0.782 |
| Ge | 14 | 14.264 | -0.264 | -2.300 |
| Au | 19 | 19.065 | -0.065 | -2.379 |

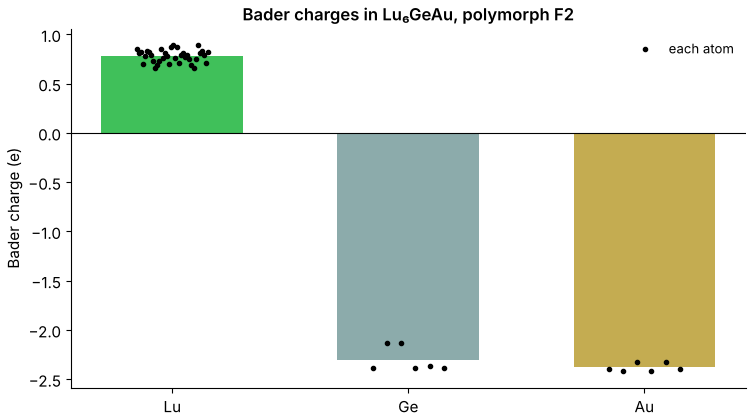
The Bader charge of each atom (dots) and each element's mean (bars).

Neighbours are pairs with no third atom in the sphere that they span, and within 1.2 times either atom's nearest distance, with each distance scaled by the two covalent radii. A contact with under a fifth of the density of the densest one between the same elements is left out, as is one whose line dips twice. Along each pair's straight line the density of all electrons was interpolated, and its least value found. That lies close to the bond critical point of an unbent bond. It is low where closed shells touch, and higher where electrons are shared. Its place divides the distance into two radii.

| Pair | Distance (Å) | In the cell | Least density (e/Å³) | First radius (Å) | Second radius (Å) |
| --- | --- | --- | --- | --- | --- |
| Lu19–Au1 | 2.897 | 2 | 0.246 | 1.33 | 1.56 |
| Lu9–Au2 | 2.903 | 2 | 0.242 | 1.34 | 1.57 |
| Lu9–Au2 | 2.910 | 2 | 0.243 | 1.34 | 1.57 |
| Lu19–Au1 | 2.913 | 2 | 0.240 | 1.34 | 1.57 |
| Lu11–Au3 | 2.920 | 2 | 0.234 | 1.34 | 1.58 |
| Lu10–Au3 | 2.933 | 2 | 0.231 | 1.35 | 1.58 |
| Lu8–Au3 | 2.954 | 2 | 0.219 | 1.36 | 1.60 |
| Lu6–Au1 | 2.960 | 2 | 0.229 | 1.36 | 1.60 |
| Lu7–Au1 | 2.967 | 2 | 0.217 | 1.36 | 1.60 |
| Lu16–Au3 | 2.967 | 2 | 0.227 | 1.36 | 1.60 |
| Lu15–Au2 | 2.974 | 2 | 0.223 | 1.37 | 1.61 |
| Lu1–Au1 | 2.976 | 2 | 0.216 | 1.37 | 1.61 |
| Lu18–Au2 | 2.977 | 2 | 0.212 | 1.37 | 1.61 |
| Lu14–Au2 | 2.981 | 2 | 0.227 | 1.37 | 1.61 |
| Lu13–Au2 | 2.985 | 2 | 0.219 | 1.37 | 1.61 |
| Lu2–Au3 | 2.987 | 2 | 0.214 | 1.37 | 1.61 |
| Lu3–Au1 | 2.989 | 2 | 0.225 | 1.37 | 1.61 |
| Lu5–Au2 | 2.990 | 2 | 0.228 | 1.38 | 1.61 |
| Lu17–Au1 | 3.002 | 2 | 0.224 | 1.38 | 1.62 |
| Lu17–Au3 | 3.006 | 2 | 0.210 | 1.38 | 1.62 |
| Lu11–Au2 | 3.017 | 2 | 0.214 | 1.39 | 1.63 |
| Lu10–Au1 | 3.021 | 2 | 0.215 | 1.39 | 1.63 |
| Lu13–Au3 | 3.030 | 2 | 0.216 | 1.39 | 1.64 |
| Lu19–Au3 | 3.064 | 2 | 0.202 | 1.41 | 1.65 |
| Lu14–Ge1 | 2.885 | 2 | 0.236 | 1.38 | 1.50 |
| Lu12–Ge2 | 2.897 | 2 | 0.223 | 1.39 | 1.51 |
| Lu3–Ge4 | 2.905 | 2 | 0.227 | 1.37 | 1.54 |
| Lu16–Ge3 | 2.921 | 2 | 0.222 | 1.37 | 1.55 |
| Lu4–Ge3 | 2.925 | 2 | 0.218 | 1.37 | 1.55 |
| Lu13–Ge1 | 2.941 | 2 | 0.221 | 1.38 | 1.56 |
| Lu6–Ge4 | 2.947 | 2 | 0.216 | 1.39 | 1.56 |
| Lu11–Ge2 | 2.958 | 2 | 0.203 | 1.39 | 1.57 |
| Lu12–Ge3 | 2.961 | 2 | 0.204 | 1.39 | 1.57 |
| Lu6–Ge2 | 2.962 | 2 | 0.216 | 1.39 | 1.57 |
| Lu10–Ge2 | 2.962 | 2 | 0.202 | 1.39 | 1.57 |
| Lu17–Ge3 | 2.977 | 2 | 0.207 | 1.40 | 1.58 |
| Lu1–Ge4 | 2.979 | 2 | 0.197 | 1.40 | 1.58 |
| Lu5–Ge3 | 2.981 | 2 | 0.205 | 1.40 | 1.58 |
| Lu4–Ge2 | 2.986 | 2 | 0.198 | 1.40 | 1.58 |
| Lu15–Ge1 | 2.988 | 2 | 0.193 | 1.40 | 1.58 |
| Lu5–Ge2 | 2.995 | 2 | 0.195 | 1.41 | 1.59 |
| Lu2–Ge3 | 3.003 | 2 | 0.189 | 1.41 | 1.59 |
| Lu9–Ge2 | 3.008 | 2 | 0.201 | 1.41 | 1.59 |
| Lu8–Ge2 | 3.011 | 2 | 0.182 | 1.42 | 1.60 |
| Lu4–Ge4 | 3.049 | 2 | 0.193 | 1.40 | 1.65 |
| Lu14–Ge3 | 3.050 | 2 | 0.194 | 1.40 | 1.65 |
| Lu16–Ge1 | 3.066 | 2 | 0.190 | 1.41 | 1.66 |
| Lu3–Ge3 | 3.067 | 2 | 0.190 | 1.41 | 1.66 |
| Lu8–Ge3 | 3.170 | 2 | 0.163 | 1.46 | 1.71 |
| Lu18–Ge4 | 3.230 | 1 | 0.150 | 1.45 | 1.78 |
| Lu7–Ge1 | 3.231 | 1 | 0.153 | 1.45 | 1.78 |
| Lu4–Lu6 | 3.327 | 2 | 0.106 | 1.66 | 1.66 |
| Lu13–Lu16 | 3.340 | 2 | 0.103 | 1.67 | 1.67 |
| Lu17–Lu3 | 3.349 | 2 | 0.104 | 1.67 | 1.67 |
| Lu14–Lu5 | 3.352 | 2 | 0.105 | 1.68 | 1.68 |
| Lu13–Lu7 | 3.355 | 2 | 0.113 | 1.68 | 1.68 |
| Lu13–Lu14 | 3.358 | 2 | 0.104 | 1.68 | 1.68 |
| Lu1–Lu10 | 3.382 | 2 | 0.105 | 1.69 | 1.69 |
| Lu5–Lu8 | 3.388 | 2 | 0.107 | 1.69 | 1.69 |
| Lu16–Lu17 | 3.390 | 2 | 0.103 | 1.70 | 1.70 |
| Lu17–Lu8 | 3.390 | 2 | 0.111 | 1.73 | 1.66 |
| Lu3–Lu6 | 3.393 | 2 | 0.101 | 1.70 | 1.70 |
| Lu12–Lu9 | 3.398 | 2 | 0.102 | 1.70 | 1.70 |
| Lu4–Lu9 | 3.399 | 2 | 0.121 | 1.73 | 1.67 |
| Lu1–Lu4 | 3.400 | 2 | 0.111 | 1.70 | 1.70 |
| Lu19–Lu2 | 3.400 | 2 | 0.101 | 1.70 | 1.70 |
| Lu1–Lu13 | 3.410 | 2 | 0.106 | 1.67 | 1.74 |
| Lu11–Lu15 | 3.413 | 2 | 0.100 | 1.71 | 1.71 |
| Lu18–Lu6 | 3.421 | 2 | 0.111 | 1.71 | 1.71 |
| Lu10–Lu6 | 3.422 | 2 | 0.110 | 1.71 | 1.71 |
| Lu2–Lu3 | 3.428 | 2 | 0.112 | 1.71 | 1.71 |
| Lu16–Lu19 | 3.430 | 2 | 0.121 | 1.75 | 1.68 |
| Lu16–Lu8 | 3.430 | 2 | 0.115 | 1.75 | 1.68 |
| Lu11–Lu3 | 3.434 | 2 | 0.123 | 1.68 | 1.75 |
| Lu4–Lu8 | 3.435 | 2 | 0.109 | 1.72 | 1.72 |
| Lu10–Lu14 | 3.435 | 2 | 0.121 | 1.72 | 1.72 |
| Lu17–Lu2 | 3.436 | 2 | 0.111 | 1.75 | 1.68 |
| Lu12–Lu14 | 3.438 | 2 | 0.107 | 1.72 | 1.72 |
| Lu15–Lu16 | 3.440 | 2 | 0.109 | 1.72 | 1.72 |
| Lu4–Lu5 | 3.441 | 2 | 0.102 | 1.72 | 1.72 |
| Lu17–Lu19 | 3.442 | 2 | 0.107 | 1.72 | 1.72 |
| Lu15–Lu19 | 3.443 | 2 | 0.112 | 1.72 | 1.72 |
| Lu5–Lu9 | 3.445 | 2 | 0.106 | 1.72 | 1.72 |
| Lu18–Lu3 | 3.445 | 2 | 0.115 | 1.69 | 1.76 |
| Lu14–Lu7 | 3.453 | 2 | 0.114 | 1.73 | 1.73 |
| Lu10–Lu2 | 3.454 | 2 | 0.111 | 1.73 | 1.73 |
| Lu11–Lu18 | 3.454 | 2 | 0.103 | 1.73 | 1.73 |
| Lu12–Lu5 | 3.457 | 2 | 0.111 | 1.69 | 1.76 |
| Lu15–Lu6 | 3.459 | 2 | 0.110 | 1.73 | 1.73 |
| Lu10–Lu7 | 3.463 | 2 | 0.101 | 1.73 | 1.73 |
| Lu11–Lu12 | 3.473 | 2 | 0.114 | 1.77 | 1.70 |
| Lu18–Lu5 | 3.475 | 2 | 0.099 | 1.74 | 1.74 |
| Lu1–Lu9 | 3.478 | 2 | 0.114 | 1.74 | 1.74 |
| Lu15–Lu5 | 3.478 | 2 | 0.097 | 1.74 | 1.74 |
| Lu19–Lu19 | 3.482 | 1 | 0.100 | 1.74 | 1.74 |
| Lu14–Lu16 | 3.486 | 2 | 0.095 | 1.74 | 1.74 |
| Lu17–Lu7 | 3.491 | 2 | 0.101 | 1.75 | 1.75 |
| Lu19–Lu8 | 3.491 | 2 | 0.104 | 1.78 | 1.71 |
| Lu11–Lu13 | 3.494 | 2 | 0.109 | 1.75 | 1.75 |
| Lu3–Lu4 | 3.502 | 2 | 0.095 | 1.75 | 1.75 |
| Lu15–Lu19 | 3.504 | 2 | 0.109 | 1.75 | 1.75 |
| Lu8–Lu9 | 3.507 | 2 | 0.101 | 1.72 | 1.79 |
| Lu12–Lu3 | 3.510 | 2 | 0.094 | 1.75 | 1.75 |
| Lu1–Lu4 | 3.513 | 2 | 0.097 | 1.76 | 1.76 |
| Lu12–Lu6 | 3.513 | 2 | 0.095 | 1.76 | 1.76 |
| Lu1–Lu17 | 3.525 | 2 | 0.100 | 1.76 | 1.76 |
| Lu14–Lu2 | 3.535 | 2 | 0.098 | 1.77 | 1.77 |
| Lu13–Lu2 | 3.537 | 2 | 0.095 | 1.77 | 1.77 |
| Lu1–Lu9 | 3.539 | 2 | 0.105 | 1.77 | 1.77 |
| Lu11–Lu5 | 3.539 | 2 | 0.100 | 1.77 | 1.77 |
| Lu6–Lu8 | 3.541 | 2 | 0.099 | 1.77 | 1.77 |
| Lu11–Lu2 | 3.541 | 2 | 0.104 | 1.77 | 1.77 |
| Lu9–Lu9 | 3.547 | 1 | 0.096 | 1.77 | 1.77 |
| Lu13–Lu8 | 3.547 | 2 | 0.101 | 1.77 | 1.77 |
| Lu10–Lu12 | 3.549 | 2 | 0.106 | 1.81 | 1.74 |
| Lu10–Lu11 | 3.553 | 2 | 0.100 | 1.78 | 1.78 |
| Lu10–Lu17 | 3.555 | 2 | 0.098 | 1.78 | 1.78 |
| Lu15–Lu16 | 3.562 | 2 | 0.097 | 1.75 | 1.82 |
| Lu11–Lu16 | 3.588 | 2 | 0.108 | 1.83 | 1.76 |
| Lu19–Lu3 | 3.590 | 2 | 0.110 | 1.83 | 1.76 |
| Lu13–Lu17 | 3.592 | 2 | 0.118 | 1.80 | 1.80 |
| Lu16–Lu2 | 3.592 | 2 | 0.108 | 1.80 | 1.80 |
| Lu13–Lu9 | 3.593 | 2 | 0.099 | 1.80 | 1.80 |
| Lu10–Lu4 | 3.601 | 2 | 0.112 | 1.84 | 1.76 |
| Lu19–Lu6 | 3.602 | 2 | 0.099 | 1.80 | 1.80 |
| Lu5–Lu6 | 3.611 | 2 | 0.118 | 1.81 | 1.81 |
| Lu14–Lu9 | 3.624 | 2 | 0.108 | 1.78 | 1.85 |
| Lu15–Lu3 | 3.628 | 2 | 0.105 | 1.78 | 1.85 |
| Lu12–Lu4 | 3.643 | 2 | 0.106 | 1.82 | 1.82 |
| Lu1–Lu14 | 3.644 | 2 | 0.106 | 1.82 | 1.82 |
| Lu11–Lu9 | 3.702 | 2 | 0.096 | 1.85 | 1.85 |
| Lu14–Lu15 | 3.717 | 2 | 0.101 | 1.93 | 1.78 |
| Lu1–Lu3 | 3.744 | 2 | 0.101 | 1.80 | 1.95 |
| Lu16–Lu2 | 3.747 | 2 | 0.098 | 1.95 | 1.80 |
| Lu12–Lu4 | 3.748 | 2 | 0.107 | 1.80 | 1.95 |
| Lu10–Lu19 | 3.774 | 2 | 0.095 | 1.92 | 1.85 |
| Lu2–Lu8 | 3.796 | 2 | 0.117 | 1.82 | 1.97 |
| Lu15–Lu18 | 3.804 | 2 | 0.117 | 1.86 | 1.94 |
| Lu1–Lu7 | 3.807 | 2 | 0.118 | 1.87 | 1.94 |
| Lu12–Lu2 | 3.817 | 2 | 0.114 | 1.95 | 1.87 |
| Lu1–Lu1 | 3.835 | 1 | 0.117 | 1.92 | 1.92 |
| Lu15–Lu15 | 3.846 | 1 | 0.115 | 1.92 | 1.92 |
| Lu12–Lu8 | 3.852 | 2 | 0.117 | 1.89 | 1.96 |
| Lu1–Lu6 | 3.858 | 2 | 0.108 | 1.81 | 2.04 |
| Lu17–Lu2 | 3.901 | 2 | 0.103 | 2.07 | 1.83 |
| Lu12–Lu5 | 3.903 | 2 | 0.107 | 1.83 | 2.07 |
| Lu13–Lu15 | 3.914 | 2 | 0.104 | 2.07 | 1.84 |

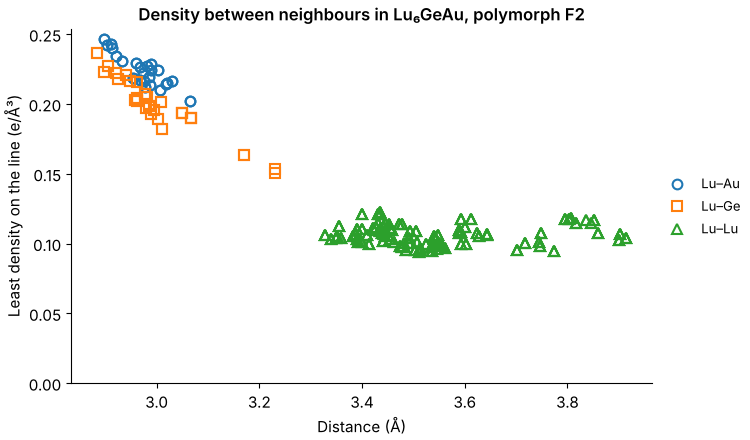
The least electron density on the straight line between each pair of neighbours, against their distance.

This is the density in e/Å³ along the densest contact of each pair of elements, against the share of the way from the first atom to the second.

| Share | Lu–Au, 2.90 Å | Lu–Ge, 2.88 Å | Lu–Lu, 3.43 Å |
| --- | --- | --- | --- |
| 0.15 | 19.5 | 19.9 | 10.2 |
| 0.20 | 6.71 | 6.81 | 3.55 |
| 0.25 | 2.85 | 2.9 | 1.28 |
| 0.30 | 1.22 | 1.25 | 0.486 |
| 0.35 | 0.558 | 0.573 | 0.224 |
| 0.40 | 0.316 | 0.32 | 0.149 |
| 0.45 | 0.248 | 0.243 | 0.128 |
| 0.50 | 0.264 | 0.241 | 0.123 |
| 0.55 | 0.337 | 0.275 | 0.126 |
| 0.60 | 0.489 | 0.338 | 0.146 |
| 0.65 | 0.815 | 0.443 | 0.218 |
| 0.70 | 1.56 | 0.632 | 0.476 |
| 0.75 | 3.39 | 1.16 | 1.26 |
| 0.80 | 7.87 | 3.29 | 3.54 |
| 0.85 | 18.8 | 13.2 | 10.2 |

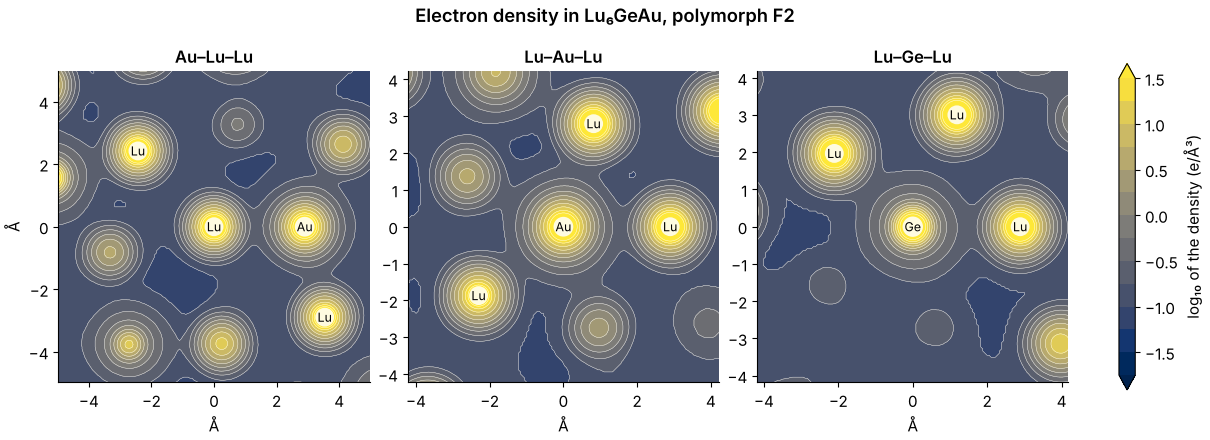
The density of all electrons in planes through Au–Lu–Lu, Lu–Au–Lu and Lu–Ge–Lu, with contours a quarter of a decade apart. Atoms within 0.35 Å of a plane are labelled.

The electron localisation function, ELF, is near 1 where electrons pair, 0.5 in a uniform gas, and near 0 between closed shells. It was found from the smooth valence orbitals on a grid of 70×70×70 points, so it is only qualitative near a nucleus, and means nothing inside the cores. These are its values along the same lines.

| Share | Lu–Au | Lu–Ge | Lu–Lu |
| --- | --- | --- | --- |
| 0.25 | 0.60 | 0.60 | 0.46 |
| 0.30 | 0.44 | 0.45 | 0.24 |
| 0.35 | 0.25 | 0.26 | 0.11 |
| 0.40 | 0.13 | 0.14 | 0.11 |
| 0.45 | 0.13 | 0.16 | 0.21 |
| 0.50 | 0.25 | 0.33 | 0.28 |
| 0.55 | 0.35 | 0.54 | 0.20 |
| 0.60 | 0.37 | 0.60 | 0.10 |
| 0.65 | 0.38 | 0.50 | 0.10 |
| 0.70 | 0.45 | 0.39 | 0.23 |
| 0.75 | 0.54 | 0.31 | 0.46 |

| Pair | Mean ELF where the density is least |
| --- | --- |
| Lu–Au | 0.16 |
| Lu–Ge | 0.20 |
| Lu–Lu | 0.22 |

Its maxima above 0.6 that lie over 0.45 Å from every nucleus mark bonding pairs, lone pairs, or the closed outer shell of an anion or a cation. One this close to a heavy atom can lie inside its core. In a void with almost no density the function is unreliable. This is the highest beside each site.

| Nearest site | ELF | Fractional position | Distance (Å) | Next nearest | Its distance (Å) |
| --- | --- | --- | --- | --- | --- |
| Lu2 | 0.82 | 0.257 0.000 0.871 | 2.37 | Lu11 | 2.44 |
| Lu15 | 0.82 | 0.129 0.871 0.000 | 2.12 | Lu15 | 2.12 |
| Lu8 | 0.81 | 0.500 0.243 0.300 | 2.19 | Lu9 | 2.36 |
| Lu1 | 0.81 | 0.629 0.371 0.500 | 2.12 | Lu1 | 2.12 |
| Lu14 | 0.81 | 0.643 0.329 0.814 | 2.05 | Lu1 | 2.14 |
| Lu9 | 0.81 | 0.500 0.243 0.614 | 2.35 | Lu12 | 2.40 |
| Lu12 | 0.81 | 0.257 0.000 0.543 | 2.24 | Lu18 | 2.32 |
| Lu18 | 0.80 | 0.157 0.843 0.671 | 2.08 | Lu6 | 2.17 |
| Lu16 | 0.80 | 0.843 0.671 0.929 | 2.07 | Lu8 | 2.13 |
| Lu7 | 0.70 | 0.557 0.443 0.000 | 0.47 | Au1 | 2.58 |
| Lu6 | 0.70 | 0.371 0.843 0.314 | 0.46 | Ge2 | 2.80 |
| Lu4 | 0.70 | 0.343 0.386 0.443 | 0.45 | Ge4 | 2.78 |
| Lu3 | 0.70 | 0.157 0.629 0.314 | 0.45 | Ge4 | 2.83 |
| Ge4 | 0.69 | 0.343 0.543 0.414 | 1.34 | Lu3 | 2.12 |
| Ge2 | 0.69 | 0.529 0.857 0.443 | 1.31 | Lu6 | 2.06 |
| Ge1 | 0.69 | 0.957 0.157 0.086 | 1.34 | Lu14 | 2.10 |
| Ge3 | 0.69 | 0.657 0.957 0.829 | 1.30 | Lu14 | 2.12 |
| Au3 | 0.64 | 0.600 0.900 0.157 | 0.51 | Lu8 | 2.62 |
| Au2 | 0.63 | 0.900 0.114 0.600 | 0.49 | Lu9 | 2.65 |
| Au1 | 0.63 | 0.386 0.600 0.900 | 0.48 | Lu19 | 2.65 |

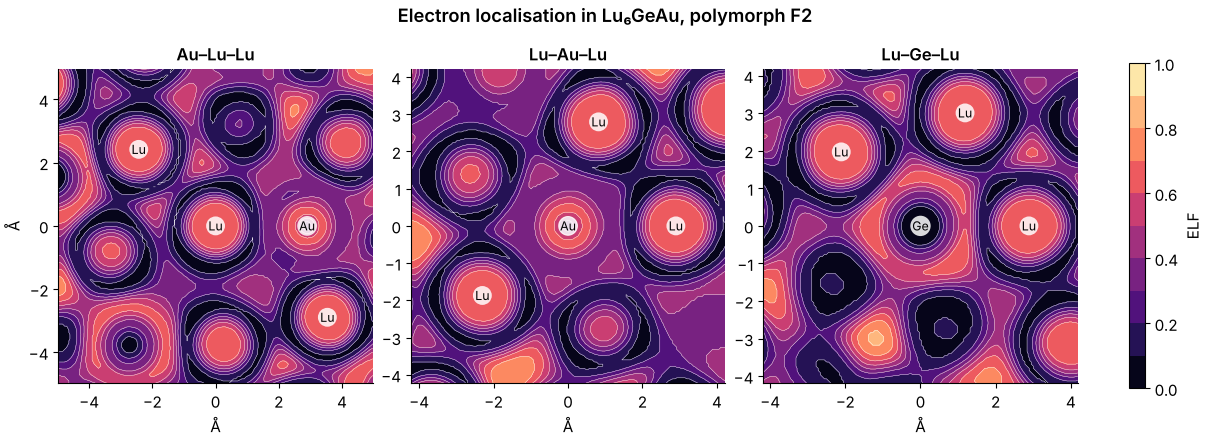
The electron localisation function of the valence electrons in planes through Au–Lu–Lu, Lu–Au–Lu and Lu–Ge–Lu. Atoms within 0.35 Å of a plane are labelled, and values inside their cores mean nothing. Any specks or ragged edges where the density is low are numerical noise.

VASP averages an electron's electrostatic energy in the smooth density over a small sphere round each nucleus. Between atoms of one element, a lower energy tends to bind the core electrons more tightly. It isn't a core level, which also feels exchange and correlation, and the true shape of the atom's own shells inside its sphere. So calculated core levels can split by more or less. These are VASP's values in eV, with the atoms in order of atomic number.

```
 average (electrostatic) potential at core
       1 -35.3670       2 -35.6758       3 -35.6758       4 -35.4191       5 -35.4069
       6 -35.4191       7 -40.3502       8 -40.3828       9 -40.3494      10 -40.3593
      11 -40.4638      12 -40.3824      13 -40.3816      14 -40.4807      15 -40.4198
      16 -40.4365      17 -40.4442      18 -40.4198      19 -40.3502      20 -40.3704
      21 -40.4835      22 -40.4638      23 -40.3593      24 -40.3506      25 -40.3455
      26 -40.3704      27 -40.3506      28 -40.3886      29 -40.4535      30 -40.4835
      31 -40.4341      32 -40.4807      33 -40.4417      34 -40.4442      35 -40.4365
      36 -40.4417      37 -40.3455      38 -40.3828      39 -40.3824      40 -40.4535
      41 -40.3886      42 -40.3494      43 -97.9718      44 -97.9717      45 -97.9899
      46 -97.9717      47 -97.9899      48 -97.9718
```

| Site | Energy at the core (eV) | Below the element's mean (eV) | Madelung potential of the Bader charges (V) |
| --- | --- | --- | --- |
| Lu1 | -40.350 | -0.06 | -5.01 |
| Lu2 | -40.383 | -0.02 | -4.62 |
| Lu3 | -40.349 | -0.06 | -6.42 |
| Lu4 | -40.359 | -0.05 | -5.65 |
| Lu5 | -40.464 | +0.06 | -6.82 |
| Lu6 | -40.382 | -0.02 | -7.21 |
| Lu7 | -40.382 | -0.02 | -5.99 |
| Lu8 | -40.481 | +0.07 | -5.93 |
| Lu9 | -40.420 | +0.01 | -7.20 |
| Lu10 | -40.437 | +0.03 | -6.27 |
| Lu11 | -40.444 | +0.04 | -6.63 |
| Lu12 | -40.370 | -0.04 | -4.57 |
| Lu13 | -40.483 | +0.08 | -6.90 |
| Lu14 | -40.351 | -0.06 | -6.84 |
| Lu15 | -40.346 | -0.06 | -5.12 |
| Lu16 | -40.389 | -0.02 | -5.72 |
| Lu17 | -40.453 | +0.05 | -6.90 |
| Lu18 | -40.434 | +0.03 | -5.84 |
| Lu19 | -40.442 | +0.04 | -6.96 |
| Ge1 | -35.367 | -0.13 | +17.62 |
| Ge2 | -35.676 | +0.18 | +13.11 |
| Ge3 | -35.419 | -0.07 | +17.13 |
| Ge4 | -35.407 | -0.09 | +17.22 |
| Au1 | -97.972 | -0.01 | +14.79 |
| Au2 | -97.972 | -0.01 | +14.82 |
| Au3 | -97.990 | +0.01 | +14.29 |

The Madelung potentials are Ewald sums over point charges at the other nuclei. A higher one binds electrons more tightly, but it leaves out the atom's own charge and the shapes of its neighbours, so it need not follow small shifts. Their energy, E = ½ Σ qV, is -6.27 eV per atom with the Bader charges.

## Thermal expansion and heat capacity of polymorph F2

The phonons here are calculated in the learned interatomic potential that was used for the structure search.

A harmonic crystal doesn't expand. A real one does because its frequencies change with strain, so that straining it can lower the phonons' free energy at the cost of some elastic energy. Two routes are taken. The first expands to first order about the static structure, which gives every direction. The second finds the least of the free energy over several volumes, which also gives the bulk modulus against temperature, but it keeps the static shape of the cell at each volume. Neither includes the change of frequency that the phonons' own amplitudes bring.

Polymorph F2 is an ensemble of orderings. The values are for ordering F2-1 (C2, 48 atoms) and ordering F2-6 (C2, 48 atoms), which stand for 85% and 15% of its weight at 300 K, each for itself and for any uncalculated orderings that are assigned to it. Its values are their averages with those weights, scaled to add up to one, at every temperature, and a spread is their weighted standard deviation. Each is a periodic ordering, so disorder within a crystal isn't included.

### Ordering F2-1

The ordering (C2, 48 atoms) was taken from DFT and relaxed again in the learned potential, since phonons need a structure at rest in the forces that are used. Its volume went from 25.424 to 25.371 Å³ per atom, a change of −0.2%, and the furthest that an atom moved within the cell was 0.042 Å. The conventional cell is then a = 18.240, b = 12.064 and c = 11.307 Å, with α = 90.0°, β = 101.8° and γ = 90.0°.

The force constants come from moving each of the 48 atoms of the primitive cell by ±0.02 Å along three axes, in a supercell of 1584 atoms whose shortest repeat is 36.5 Å. On a mesh of 8×8×6 wave vectors, which avoids Γ, the frequencies reach 5.43 THz and average 2.77 THz. The lowest is 0.15 THz, so none is imaginary.

The mesh's modes are spread as follows, per atom of the crystal. Each mode is divided among the elements by their shares of its kinetic energy.

| Frequency (THz) | All | Ge | Lu | Au |
| --- | --- | --- | --- | --- |
| 0.00 to 0.18 | 0.0002 | 0.0000 | 0.0002 | 0.0000 |
| 0.18 to 0.36 | 0.0014 | 0.0001 | 0.0011 | 0.0002 |
| 0.36 to 0.54 | 0.0052 | 0.0003 | 0.0041 | 0.0008 |
| 0.54 to 0.72 | 0.0112 | 0.0006 | 0.0087 | 0.0019 |
| 0.72 to 0.90 | 0.0191 | 0.0009 | 0.0146 | 0.0036 |
| 0.90 to 1.09 | 0.0431 | 0.0016 | 0.0311 | 0.0104 |
| 1.09 to 1.27 | 0.0639 | 0.0025 | 0.0463 | 0.0151 |
| 1.27 to 1.45 | 0.0951 | 0.0038 | 0.0736 | 0.0177 |
| 1.45 to 1.63 | 0.1257 | 0.0046 | 0.0952 | 0.0259 |
| 1.63 to 1.81 | 0.1729 | 0.0057 | 0.1260 | 0.0412 |
| 1.81 to 1.99 | 0.1950 | 0.0072 | 0.1532 | 0.0346 |
| 1.99 to 2.17 | 0.2004 | 0.0074 | 0.1635 | 0.0295 |
| 2.17 to 2.35 | 0.1674 | 0.0063 | 0.1406 | 0.0205 |
| 2.35 to 2.53 | 0.2070 | 0.0061 | 0.1762 | 0.0247 |
| 2.53 to 2.71 | 0.2134 | 0.0059 | 0.1823 | 0.0252 |
| 2.71 to 2.89 | 0.2116 | 0.0049 | 0.1827 | 0.0240 |
| 2.89 to 3.08 | 0.2128 | 0.0051 | 0.1874 | 0.0203 |
| 3.08 to 3.26 | 0.2039 | 0.0046 | 0.1778 | 0.0216 |
| 3.26 to 3.44 | 0.1951 | 0.0037 | 0.1684 | 0.0230 |
| 3.44 to 3.62 | 0.1644 | 0.0028 | 0.1436 | 0.0179 |
| 3.62 to 3.80 | 0.0915 | 0.0021 | 0.0784 | 0.0110 |
| 3.80 to 3.98 | 0.0248 | 0.0002 | 0.0196 | 0.0051 |
| 4.34 to 4.52 | 0.1594 | 0.1236 | 0.0355 | 0.0003 |
| 4.52 to 4.70 | 0.0489 | 0.0374 | 0.0115 | 0.0000 |
| 4.70 to 4.88 | 0.0417 | 0.0332 | 0.0084 | 0.0001 |
| 4.88 to 5.07 | 0.0417 | 0.0326 | 0.0089 | 0.0001 |
| 5.25 to 5.43 | 0.0833 | 0.0719 | 0.0112 | 0.0002 |

#### Heat capacity and entropy

With x = hν/kT, a mode adds k·x²eˣ/(eˣ − 1)² to the heat capacity, k[x/(eˣ − 1) − ln(1 − e⁻ˣ)] to the entropy, and hν/2 + kT ln(1 − e⁻ˣ) to the free energy. These are averaged over the mesh, and given per atom. The mean square frequency is 8.73 THz², which corresponds to a Debye temperature of (h/k)·√(5⟨ν²⟩/3) = 183 K.

| T (K) | Free energy (meV) | Energy (meV) | Entropy (k) | Cv (k) | Cv (J/(g K)) |
| --- | --- | --- | --- | --- | --- |
| 0 | 17.19 | 17.19 | 0.0000 | 0.0000 | 0.0000 |
| 30 | 16.91 | 17.93 | 0.3934 | 0.9137 | 0.0461 |
| 40 | 16.43 | 18.93 | 0.7229 | 1.3828 | 0.0697 |
| 50 | 15.66 | 20.28 | 1.0725 | 1.7472 | 0.0881 |
| 75 | 12.44 | 24.71 | 1.8988 | 2.2968 | 0.1158 |
| 100 | 7.57 | 29.98 | 2.6004 | 2.5640 | 0.1293 |
| 125 | 1.32 | 35.67 | 3.1894 | 2.7070 | 0.1365 |
| 150 | −6.11 | 41.60 | 3.6910 | 2.7909 | 0.1407 |
| 200 | −23.85 | 53.84 | 4.5076 | 2.8790 | 0.1451 |
| 250 | −44.71 | 66.35 | 5.1551 | 2.9215 | 0.1473 |
| 300 | −68.11 | 78.99 | 5.6901 | 2.9451 | 0.1485 |
| 350 | −93.63 | 91.71 | 6.1452 | 2.9595 | 0.1492 |
| 400 | −120.98 | 104.49 | 6.5411 | 2.9689 | 0.1497 |
| 450 | −149.93 | 117.29 | 6.8911 | 2.9754 | 0.1500 |
| 500 | −180.31 | 130.12 | 7.2049 | 2.9800 | 0.1502 |
| 600 | −244.81 | 155.83 | 7.7488 | 2.9861 | 0.1505 |
| 700 | −313.62 | 181.58 | 8.2094 | 2.9898 | 0.1507 |
| 800 | −386.12 | 207.36 | 8.6088 | 2.9922 | 0.1508 |
| 900 | −461.86 | 233.15 | 8.9613 | 2.9938 | 0.1509 |
| 1000 | −540.46 | 258.95 | 9.2768 | 2.9950 | 0.1510 |

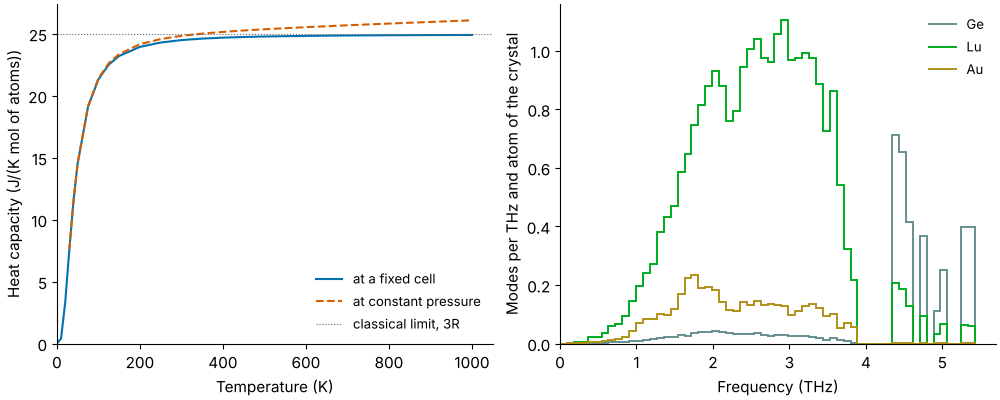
The lattice's heat capacity in ordering F2-1 (left), and the density of the phonons from which it comes, divided among the elements by their shares of each mode's kinetic energy (right).

#### Stiffness

The cell was strained by ±0.6% in each of the six Voigt directions, with shears as engineering strains, and its atoms were relaxed each time. x, y and z are the Cartesian axes in which the conventional cell's unit vectors are a = (1.000, 0.000, 0.005), b = (0.000, 1.000, 0.000), c = (−0.208, 0.000, 0.978). Stresses are in GPa, and positive in tension.

| Strain | xx | yy | zz | yz | xz | xy | Energy (meV/atom) | Largest shift (Å) |
| --- | --- | --- | --- | --- | --- | --- | --- | --- |
| +xx | 0.610 | 0.278 | 0.243 | 0.000 | −0.020 | 0.000 | 0.293 | 0.015 |
| −xx | −0.622 | −0.289 | −0.250 | 0.000 | 0.020 | 0.000 | 0.295 | 0.015 |
| +yy | 0.279 | 0.641 | 0.304 | 0.000 | −0.004 | 0.000 | 0.308 | 0.010 |
| −yy | −0.291 | −0.653 | −0.313 | 0.000 | 0.005 | 0.000 | 0.312 | 0.010 |
| +zz | 0.239 | 0.307 | 0.611 | 0.000 | 0.046 | 0.000 | 0.294 | 0.016 |
| −zz | −0.253 | −0.312 | −0.636 | 0.000 | −0.041 | 0.000 | 0.302 | 0.014 |
| +yz | −0.001 | −0.002 | −0.002 | 0.271 | −0.001 | −0.015 | 0.131 | 0.006 |
| −yz | −0.001 | −0.002 | −0.002 | −0.271 | −0.001 | 0.015 | 0.131 | 0.006 |
| +xz | −0.020 | −0.006 | 0.042 | 0.000 | 0.257 | 0.000 | 0.124 | 0.006 |
| −xz | 0.019 | 0.003 | −0.045 | 0.000 | −0.259 | 0.000 | 0.125 | 0.006 |
| +xy | −0.002 | −0.001 | −0.002 | −0.015 | 0.000 | 0.199 | 0.096 | 0.004 |
| −xy | −0.002 | −0.001 | −0.002 | 0.015 | 0.000 | −0.199 | 0.096 | 0.004 |

Each column of the stiffness is the difference between two such stresses over 0.012. So C₁₁ = (0.610 − (−0.622))/0.012 = 102.7 GPa. Making the matrix symmetric and giving it the relaxed structure's symmetry changes no entry by more than 0.1 GPa.

| C (GPa) | xx | yy | zz | yz | xz | xy |
| --- | --- | --- | --- | --- | --- | --- |
| xx | 102.7 | 47.4 | 41.1 | 0.0 | −3.3 | 0.0 |
| yy | 47.4 | 107.8 | 51.5 | 0.0 | −0.7 | 0.0 |
| zz | 41.1 | 51.5 | 103.9 | 0.0 | 7.2 | 0.0 |
| yz | 0.0 | 0.0 | 0.0 | 45.1 | 0.0 | −2.5 |
| xz | −3.3 | −0.7 | 7.2 | 0.0 | 43.1 | 0.0 |
| xy | 0.0 | 0.0 | 0.0 | −2.5 | 0.0 | 33.1 |

Its least eigenvalue is 32.6 GPa, so it resists every strain. Its inverse is the compliance S, and one over the sum of S's upper left nine entries is the static bulk modulus under even pressure, 65.8 GPa.

#### Grüneisen parameters

The force constants were calculated again in each of the twelve strained cells. A mode with eigenvector e and angular frequency ω then has γᵢ = −⟨e|∂D/∂εᵢ|e⟩/(2ω²) = −∂ln ω/∂εᵢ, where D is the dynamical matrix, and its volume parameter is the mean of γ along x, y and z. The optical modes at Γ are these. Each tensor is given the relaxed structure's symmetry, since a supercell can have less. Modes within 0.005 THz share their mean.

| Mode | THz | Mostly | γ xx | γ yy | γ zz | γ volume |
| --- | --- | --- | --- | --- | --- | --- |
| 4 | 1.01 | Lu 66% | 4.34 | 0.15 | 4.78 | 3.09 |
| 5 | 1.25 | Lu 73% | 0.82 | −1.03 | 1.18 | 0.33 |
| 6 | 1.29 | Lu 76% | −0.18 | −0.66 | 0.16 | −0.23 |
| 7 | 1.35 | Lu 67% | 3.75 | 0.59 | 1.08 | 1.80 |
| 8 | 1.38 | Lu 66% | 0.03 | 0.38 | 0.99 | 0.47 |
| 9 | 1.41 | Lu 75% | 0.08 | 0.90 | 0.92 | 0.63 |
| 10 | 1.42 | Lu 71% | 0.01 | 1.66 | 0.06 | 0.58 |
| 11 | 1.46 | Lu 74% | 2.66 | 0.44 | 0.93 | 1.34 |
| 12 | 1.50 | Lu 70% | 2.45 | 0.32 | 0.19 | 0.99 |
| 13 | 1.51 | Lu 85% | 1.75 | 0.71 | 0.53 | 1.00 |
| 14 | 1.53 | Lu 69% | 0.90 | −0.48 | 2.05 | 0.83 |
| 15 | 1.55 | Lu 76% | 2.11 | −0.55 | 1.49 | 1.02 |
| 16 | 1.58 | Lu 84% | 1.71 | 1.14 | 0.88 | 1.24 |
| 17 | 1.61 | Lu 86% | 1.59 | 0.27 | 0.78 | 0.88 |
| 18 | 1.62 | Lu 74% | 1.59 | 0.27 | 0.78 | 0.88 |
| 19 | 1.64 | Lu 67% | 1.65 | −0.28 | 1.55 | 0.97 |
| 20 | 1.68 | Lu 64% | 1.47 | 0.63 | 1.59 | 1.23 |
| 21 | 1.72 | Lu 75% | 0.81 | 1.10 | 0.44 | 0.78 |
| 22 | 1.74 | Lu 71% | 0.95 | 1.20 | 0.85 | 1.00 |
| 23 | 1.75 | Lu 71% | 1.53 | 1.19 | 0.79 | 1.17 |
| 24 | 1.76 | Lu 75% | 1.46 | 0.48 | 1.18 | 1.04 |
| 25 | 1.79 | Lu 64% | 2.04 | 0.80 | 1.48 | 1.44 |
| 26 | 1.80 | Lu 77% | 1.32 | 0.14 | 1.81 | 1.09 |
| 27 | 1.81 | Lu 77% | 1.32 | 0.14 | 1.81 | 1.09 |
| 28 | 1.86 | Lu 83% | 1.38 | 0.53 | 1.34 | 1.08 |
| 29 | 1.86 | Lu 73% | 1.38 | 0.53 | 1.34 | 1.08 |
| 30 | 1.87 | Lu 95% | 0.94 | 1.01 | 1.55 | 1.17 |
| 31 | 1.89 | Lu 84% | 1.61 | 0.90 | 1.17 | 1.22 |
| 32 | 1.89 | Lu 79% | 1.61 | 0.90 | 1.17 | 1.22 |
| 33 | 1.90 | Lu 79% | 1.61 | 0.90 | 1.17 | 1.22 |
| 34 | 1.94 | Lu 82% | 0.53 | 0.88 | 0.90 | 0.77 |
| 35 | 1.95 | Lu 82% | 1.32 | 1.14 | 1.28 | 1.25 |
| 36 | 1.96 | Lu 91% | 1.01 | 1.30 | 1.20 | 1.17 |
| 37 | 1.97 | Lu 88% | 1.01 | 1.30 | 1.20 | 1.17 |
| 38 | 2.02 | Lu 79% | 0.67 | 1.21 | 1.38 | 1.09 |
| 39 | 2.03 | Lu 69% | 1.82 | 0.92 | 1.13 | 1.29 |
| 40 | 2.07 | Lu 78% | 0.95 | 0.90 | 1.32 | 1.06 |
| 41 | 2.11 | Lu 91% | 0.77 | 1.11 | 0.94 | 0.94 |
| 42 | 2.13 | Lu 71% | 1.47 | 1.23 | 0.81 | 1.17 |
| 43 | 2.16 | Lu 82% | 1.67 | 1.16 | 1.69 | 1.51 |
| 44 | 2.17 | Lu 76% | 1.67 | 1.16 | 1.69 | 1.51 |
| 45 | 2.19 | Lu 95% | 1.21 | 1.41 | 0.97 | 1.20 |
| 46 | 2.20 | Lu 95% | 0.70 | 0.53 | 0.73 | 0.65 |
| 47 | 2.22 | Lu 86% | 1.60 | 1.72 | 1.08 | 1.47 |
| 48 | 2.24 | Lu 85% | 1.08 | 1.61 | 0.80 | 1.16 |
| 49 | 2.26 | Lu 81% | 1.15 | 1.82 | 0.85 | 1.27 |
| 50 | 2.28 | Lu 86% | 1.36 | 1.51 | 1.11 | 1.33 |
| 51 | 2.29 | Lu 81% | 1.01 | 1.42 | 1.23 | 1.22 |
| 52 | 2.33 | Lu 78% | 1.47 | 1.50 | 0.89 | 1.28 |
| 53 | 2.34 | Lu 84% | 1.78 | 1.21 | 1.12 | 1.37 |
| 54 | 2.39 | Lu 85% | 1.80 | 1.40 | 1.18 | 1.46 |
| 55 | 2.39 | Lu 90% | 1.80 | 1.40 | 1.18 | 1.46 |
| 56 | 2.41 | Lu 66% | 1.97 | 1.25 | 1.25 | 1.49 |
| 57 | 2.42 | Lu 79% | 1.47 | 1.07 | 1.42 | 1.32 |
| 58 | 2.44 | Lu 88% | 1.42 | 1.44 | 1.17 | 1.35 |
| 59 | 2.48 | Lu 75% | 1.45 | 1.39 | 1.18 | 1.34 |
| 60 | 2.48 | Lu 94% | 1.14 | 1.35 | 1.49 | 1.33 |
| 61 | 2.50 | Lu 89% | 1.15 | 1.26 | 1.76 | 1.39 |
| 62 | 2.51 | Lu 91% | 1.15 | 1.26 | 1.76 | 1.39 |
| 63 | 2.55 | Lu 83% | 1.03 | 1.32 | 1.59 | 1.32 |
| 64 | 2.57 | Lu 75% | 1.40 | 1.36 | 1.29 | 1.35 |
| 65 | 2.58 | Lu 89% | 1.40 | 1.36 | 1.29 | 1.35 |
| 66 | 2.61 | Lu 79% | 1.53 | 1.40 | 1.31 | 1.41 |
| 67 | 2.62 | Lu 89% | 1.53 | 1.40 | 1.31 | 1.41 |
| 68 | 2.62 | Lu 93% | 1.34 | 1.34 | 1.29 | 1.32 |
| 69 | 2.64 | Lu 85% | 1.12 | 1.18 | 1.36 | 1.22 |
| 70 | 2.66 | Lu 79% | 1.53 | 0.96 | 1.24 | 1.25 |
| 71 | 2.67 | Lu 93% | 1.53 | 0.96 | 1.24 | 1.25 |
| 72 | 2.70 | Lu 92% | 1.30 | 1.47 | 1.37 | 1.38 |
| 73 | 2.70 | Lu 85% | 1.27 | 1.48 | 1.32 | 1.36 |
| 74 | 2.73 | Lu 86% | 1.69 | 1.36 | 1.13 | 1.39 |
| 75 | 2.73 | Lu 87% | 1.69 | 1.36 | 1.13 | 1.39 |
| 76 | 2.76 | Lu 87% | 1.09 | 1.66 | 1.13 | 1.30 |
| 77 | 2.76 | Lu 83% | 1.09 | 1.66 | 1.13 | 1.30 |
| 78 | 2.78 | Lu 83% | 1.39 | 1.37 | 0.98 | 1.24 |
| 79 | 2.79 | Lu 92% | 1.34 | 1.78 | 1.41 | 1.51 |
| 80 | 2.82 | Lu 91% | 2.22 | 1.61 | 1.42 | 1.75 |
| 81 | 2.83 | Lu 86% | 1.16 | 1.79 | 1.41 | 1.45 |
| 82 | 2.86 | Lu 87% | 1.80 | 1.66 | 1.74 | 1.73 |
| 83 | 2.88 | Lu 80% | 1.14 | 1.59 | 1.39 | 1.38 |
| 84 | 2.92 | Lu 78% | 2.06 | 1.44 | 1.54 | 1.68 |
| 85 | 2.92 | Lu 78% | 1.05 | 1.43 | 1.29 | 1.26 |
| 86 | 2.95 | Lu 88% | 1.55 | 1.46 | 1.40 | 1.47 |
| 87 | 2.95 | Lu 84% | 1.38 | 1.86 | 1.35 | 1.53 |
| 88 | 2.96 | Lu 89% | 1.38 | 1.86 | 1.35 | 1.53 |
| 89 | 2.97 | Lu 82% | 1.41 | 1.43 | 1.21 | 1.35 |
| 90 | 3.02 | Lu 90% | 1.21 | 1.50 | 1.44 | 1.38 |
| 91 | 3.03 | Lu 87% | 1.54 | 1.50 | 1.44 | 1.49 |
| 92 | 3.04 | Lu 90% | 1.59 | 1.62 | 1.52 | 1.58 |
| 93 | 3.05 | Lu 93% | 1.67 | 1.32 | 1.24 | 1.41 |
| 94 | 3.08 | Lu 92% | 1.39 | 1.31 | 1.39 | 1.36 |
| 95 | 3.08 | Lu 76% | 1.39 | 1.31 | 1.39 | 1.36 |
| 96 | 3.11 | Lu 94% | 1.59 | 1.22 | 1.71 | 1.51 |
| 97 | 3.13 | Lu 93% | 1.65 | 1.22 | 1.34 | 1.40 |
| 98 | 3.16 | Lu 85% | 1.48 | 1.67 | 1.42 | 1.52 |
| 99 | 3.17 | Lu 94% | 1.37 | 1.37 | 1.82 | 1.52 |
| 100 | 3.19 | Lu 93% | 1.55 | 1.03 | 1.65 | 1.41 |
| 101 | 3.21 | Lu 92% | 1.29 | 1.56 | 1.63 | 1.49 |
| 102 | 3.23 | Lu 92% | 1.68 | 0.98 | 1.61 | 1.42 |
| 103 | 3.25 | Lu 85% | 1.72 | 1.18 | 1.74 | 1.55 |
| 104 | 3.25 | Lu 80% | 1.72 | 1.18 | 1.74 | 1.55 |
| 105 | 3.27 | Lu 89% | 1.76 | 1.23 | 1.57 | 1.52 |
| 106 | 3.31 | Lu 88% | 1.64 | 1.74 | 1.41 | 1.60 |
| 107 | 3.31 | Lu 85% | 1.64 | 1.74 | 1.41 | 1.60 |
| 108 | 3.33 | Lu 94% | 1.36 | 1.74 | 1.83 | 1.64 |
| 109 | 3.35 | Lu 86% | 1.81 | 1.45 | 1.57 | 1.61 |
| 110 | 3.36 | Lu 92% | 1.41 | 1.57 | 1.84 | 1.61 |
| 111 | 3.38 | Lu 88% | 1.42 | 1.57 | 1.77 | 1.59 |
| 112 | 3.43 | Lu 82% | 1.46 | 1.98 | 1.38 | 1.61 |
| 113 | 3.44 | Lu 85% | 1.59 | 1.32 | 1.92 | 1.61 |
| 114 | 3.45 | Lu 81% | 1.78 | 1.77 | 1.76 | 1.77 |
| 115 | 3.48 | Lu 91% | 1.97 | 1.59 | 1.58 | 1.72 |
| 116 | 3.50 | Lu 87% | 2.09 | 1.62 | 1.45 | 1.72 |
| 117 | 3.52 | Lu 89% | 2.32 | 1.42 | 1.19 | 1.64 |
| 118 | 3.54 | Lu 85% | 1.51 | 1.56 | 1.81 | 1.63 |
| 119 | 3.59 | Lu 93% | 1.83 | 1.57 | 1.30 | 1.57 |
| 120 | 3.61 | Lu 84% | 1.87 | 1.50 | 1.42 | 1.60 |
| 121 | 3.62 | Lu 90% | 1.51 | 1.33 | 1.61 | 1.49 |
| 122 | 3.64 | Lu 89% | 1.82 | 1.75 | 1.64 | 1.74 |
| 123 | 3.67 | Lu 88% | 1.96 | 1.42 | 1.34 | 1.57 |
| 124 | 3.71 | Lu 90% | 2.12 | 1.53 | 1.31 | 1.65 |
| 125 | 3.75 | Lu 70% | 1.74 | 1.82 | 1.42 | 1.66 |
| 126 | 3.80 | Lu 72% | 1.72 | 1.79 | 1.34 | 1.62 |
| 127 | 4.36 | Ge 77% | 1.94 | 1.52 | 1.84 | 1.77 |
| 128 | 4.38 | Ge 75% | 1.85 | 1.65 | 1.77 | 1.76 |
| 129 | 4.40 | Ge 76% | 1.08 | 2.11 | 1.78 | 1.65 |
| 130 | 4.41 | Ge 78% | 0.95 | 2.07 | 1.78 | 1.60 |
| 131 | 4.45 | Ge 82% | 1.10 | 2.38 | 2.00 | 1.83 |
| 132 | 4.49 | Ge 79% | 1.82 | 1.77 | 1.80 | 1.79 |
| 133 | 4.50 | Ge 76% | 1.31 | 2.19 | 2.03 | 1.84 |
| 134 | 4.50 | Ge 75% | 1.31 | 2.19 | 2.03 | 1.84 |
| 135 | 4.54 | Ge 78% | 1.71 | 1.55 | 1.84 | 1.70 |
| 136 | 4.56 | Ge 75% | 1.25 | 2.25 | 2.05 | 1.85 |
| 137 | 4.72 | Ge 79% | 2.93 | 1.75 | 1.00 | 1.89 |
| 138 | 4.73 | Ge 80% | 2.93 | 1.75 | 1.00 | 1.89 |
| 139 | 4.97 | Ge 77% | 1.46 | 1.03 | 1.81 | 1.43 |
| 140 | 5.00 | Ge 79% | 1.39 | 1.04 | 1.74 | 1.39 |
| 141 | 5.26 | Ge 87% | 0.34 | 1.47 | 1.83 | 1.21 |
| 142 | 5.26 | Ge 86% | 0.34 | 1.47 | 1.83 | 1.21 |
| 143 | 5.35 | Ge 86% | 0.69 | 1.34 | 1.96 | 1.33 |
| 144 | 5.41 | Ge 87% | 0.53 | 1.31 | 1.93 | 1.25 |

Over the whole mesh, with the branches numbered by frequency at each wave vector:

| Branch | Range (THz) | Mean γ | Its standard deviation | Heat capacity at 300 K (k) | Mostly |
| --- | --- | --- | --- | --- | --- |
| 1 | 0.15 to 0.96 | 1.05 | 0.43 | 0.999 | Lu 77% |
| 2 | 0.18 to 0.98 | 0.91 | 0.31 | 0.999 | Lu 76% |
| 3 | 0.30 to 1.07 | 1.30 | 0.52 | 0.998 | Lu 73% |
| 4 | 0.94 to 1.18 | 1.41 | 0.65 | 0.998 | Lu 71% |
| 5 | 1.05 to 1.24 | 1.20 | 0.51 | 0.997 | Lu 71% |
| 6 | 1.10 to 1.30 | 1.11 | 0.41 | 0.997 | Lu 72% |
| 7 | 1.15 to 1.33 | 1.05 | 0.31 | 0.997 | Lu 74% |
| 8 | 1.19 to 1.36 | 0.91 | 0.26 | 0.996 | Lu 76% |
| 9 | 1.23 to 1.42 | 0.92 | 0.25 | 0.996 | Lu 77% |
| 10 | 1.30 to 1.44 | 0.86 | 0.27 | 0.996 | Lu 79% |
| 11 | 1.33 to 1.47 | 0.83 | 0.23 | 0.996 | Lu 79% |
| 12 | 1.35 to 1.50 | 0.94 | 0.25 | 0.996 | Lu 77% |
| 13 | 1.40 to 1.54 | 0.95 | 0.17 | 0.995 | Lu 77% |
| 14 | 1.42 to 1.55 | 0.96 | 0.16 | 0.995 | Lu 77% |
| 15 | 1.47 to 1.57 | 0.95 | 0.17 | 0.995 | Lu 77% |
| 16 | 1.51 to 1.61 | 1.00 | 0.16 | 0.995 | Lu 75% |
| 17 | 1.55 to 1.66 | 1.00 | 0.12 | 0.995 | Lu 74% |
| 18 | 1.59 to 1.68 | 1.03 | 0.12 | 0.994 | Lu 74% |
| 19 | 1.62 to 1.70 | 1.03 | 0.11 | 0.994 | Lu 73% |
| 20 | 1.63 to 1.72 | 0.99 | 0.15 | 0.994 | Lu 71% |
| 21 | 1.66 to 1.74 | 1.00 | 0.12 | 0.994 | Lu 72% |
| 22 | 1.68 to 1.76 | 1.04 | 0.11 | 0.994 | Lu 72% |
| 23 | 1.71 to 1.78 | 1.08 | 0.11 | 0.994 | Lu 73% |
| 24 | 1.73 to 1.81 | 1.07 | 0.13 | 0.993 | Lu 72% |
| 25 | 1.74 to 1.82 | 1.09 | 0.10 | 0.993 | Lu 76% |
| 26 | 1.77 to 1.84 | 1.11 | 0.10 | 0.993 | Lu 76% |
| 27 | 1.79 to 1.87 | 1.13 | 0.09 | 0.993 | Lu 76% |
| 28 | 1.81 to 1.88 | 1.14 | 0.08 | 0.993 | Lu 78% |
| 29 | 1.84 to 1.89 | 1.16 | 0.10 | 0.993 | Lu 79% |
| 30 | 1.86 to 1.92 | 1.17 | 0.10 | 0.992 | Lu 79% |
| 31 | 1.87 to 1.93 | 1.15 | 0.08 | 0.992 | Lu 78% |
| 32 | 1.89 to 1.95 | 1.17 | 0.08 | 0.992 | Lu 78% |
| 33 | 1.91 to 1.97 | 1.19 | 0.08 | 0.992 | Lu 78% |
| 34 | 1.93 to 1.99 | 1.15 | 0.09 | 0.992 | Lu 79% |
| 35 | 1.95 to 2.01 | 1.14 | 0.07 | 0.992 | Lu 81% |
| 36 | 1.95 to 2.03 | 1.14 | 0.08 | 0.992 | Lu 81% |
| 37 | 1.97 to 2.04 | 1.19 | 0.07 | 0.991 | Lu 80% |
| 38 | 2.00 to 2.06 | 1.18 | 0.08 | 0.991 | Lu 80% |
| 39 | 2.01 to 2.08 | 1.15 | 0.08 | 0.991 | Lu 80% |
| 40 | 2.03 to 2.11 | 1.15 | 0.08 | 0.991 | Lu 82% |
| 41 | 2.05 to 2.13 | 1.15 | 0.08 | 0.991 | Lu 83% |
| 42 | 2.07 to 2.14 | 1.16 | 0.07 | 0.991 | Lu 83% |
| 43 | 2.08 to 2.17 | 1.17 | 0.08 | 0.990 | Lu 83% |
| 44 | 2.11 to 2.18 | 1.17 | 0.10 | 0.990 | Lu 83% |
| 45 | 2.12 to 2.20 | 1.18 | 0.07 | 0.990 | Lu 83% |
| 46 | 2.15 to 2.23 | 1.20 | 0.09 | 0.990 | Lu 83% |
| 47 | 2.19 to 2.24 | 1.20 | 0.09 | 0.990 | Lu 83% |
| 48 | 2.21 to 2.26 | 1.20 | 0.10 | 0.989 | Lu 83% |
| 49 | 2.23 to 2.29 | 1.21 | 0.12 | 0.989 | Lu 84% |
| 50 | 2.25 to 2.31 | 1.21 | 0.12 | 0.989 | Lu 84% |
| 51 | 2.27 to 2.35 | 1.23 | 0.08 | 0.989 | Lu 85% |
| 52 | 2.29 to 2.37 | 1.25 | 0.09 | 0.989 | Lu 85% |
| 53 | 2.31 to 2.39 | 1.27 | 0.08 | 0.988 | Lu 84% |
| 54 | 2.34 to 2.41 | 1.29 | 0.07 | 0.988 | Lu 84% |
| 55 | 2.35 to 2.43 | 1.29 | 0.08 | 0.988 | Lu 84% |
| 56 | 2.37 to 2.44 | 1.30 | 0.07 | 0.988 | Lu 85% |
| 57 | 2.39 to 2.46 | 1.31 | 0.07 | 0.988 | Lu 84% |
| 58 | 2.41 to 2.47 | 1.30 | 0.07 | 0.987 | Lu 85% |
| 59 | 2.43 to 2.49 | 1.31 | 0.07 | 0.987 | Lu 86% |
| 60 | 2.45 to 2.50 | 1.32 | 0.07 | 0.987 | Lu 86% |
| 61 | 2.46 to 2.53 | 1.30 | 0.08 | 0.987 | Lu 86% |
| 62 | 2.48 to 2.55 | 1.32 | 0.07 | 0.987 | Lu 85% |
| 63 | 2.49 to 2.59 | 1.35 | 0.07 | 0.986 | Lu 86% |
| 64 | 2.53 to 2.59 | 1.34 | 0.06 | 0.986 | Lu 85% |
| 65 | 2.54 to 2.60 | 1.35 | 0.06 | 0.986 | Lu 84% |
| 66 | 2.56 to 2.62 | 1.36 | 0.06 | 0.986 | Lu 85% |
| 67 | 2.57 to 2.63 | 1.37 | 0.06 | 0.986 | Lu 85% |
| 68 | 2.59 to 2.65 | 1.37 | 0.06 | 0.986 | Lu 86% |
| 69 | 2.60 to 2.68 | 1.38 | 0.06 | 0.985 | Lu 86% |
| 70 | 2.62 to 2.69 | 1.37 | 0.06 | 0.985 | Lu 86% |
| 71 | 2.63 to 2.70 | 1.38 | 0.06 | 0.985 | Lu 86% |
| 72 | 2.65 to 2.72 | 1.38 | 0.06 | 0.985 | Lu 86% |
| 73 | 2.68 to 2.74 | 1.40 | 0.05 | 0.985 | Lu 86% |
| 74 | 2.69 to 2.76 | 1.42 | 0.06 | 0.984 | Lu 85% |
| 75 | 2.72 to 2.77 | 1.41 | 0.06 | 0.984 | Lu 85% |
| 76 | 2.74 to 2.78 | 1.42 | 0.06 | 0.984 | Lu 86% |
| 77 | 2.75 to 2.80 | 1.42 | 0.06 | 0.984 | Lu 86% |
| 78 | 2.77 to 2.82 | 1.41 | 0.05 | 0.983 | Lu 85% |
| 79 | 2.79 to 2.84 | 1.43 | 0.05 | 0.983 | Lu 87% |
| 80 | 2.81 to 2.85 | 1.43 | 0.06 | 0.983 | Lu 87% |
| 81 | 2.82 to 2.88 | 1.43 | 0.05 | 0.983 | Lu 87% |
| 82 | 2.83 to 2.89 | 1.44 | 0.05 | 0.983 | Lu 87% |
| 83 | 2.84 to 2.91 | 1.45 | 0.05 | 0.982 | Lu 87% |
| 84 | 2.86 to 2.92 | 1.44 | 0.05 | 0.982 | Lu 86% |
| 85 | 2.88 to 2.93 | 1.44 | 0.05 | 0.982 | Lu 87% |
| 86 | 2.89 to 2.95 | 1.45 | 0.05 | 0.982 | Lu 88% |
| 87 | 2.91 to 2.97 | 1.46 | 0.05 | 0.982 | Lu 88% |
| 88 | 2.94 to 2.99 | 1.46 | 0.05 | 0.981 | Lu 88% |
| 89 | 2.96 to 3.00 | 1.45 | 0.05 | 0.981 | Lu 89% |
| 90 | 2.97 to 3.02 | 1.46 | 0.07 | 0.981 | Lu 88% |
| 91 | 2.99 to 3.06 | 1.47 | 0.06 | 0.981 | Lu 89% |
| 92 | 3.01 to 3.07 | 1.48 | 0.05 | 0.981 | Lu 89% |
| 93 | 3.02 to 3.08 | 1.49 | 0.04 | 0.980 | Lu 89% |
| 94 | 3.05 to 3.10 | 1.49 | 0.05 | 0.980 | Lu 89% |
| 95 | 3.07 to 3.12 | 1.49 | 0.05 | 0.980 | Lu 88% |
| 96 | 3.09 to 3.14 | 1.51 | 0.04 | 0.980 | Lu 88% |
| 97 | 3.10 to 3.16 | 1.51 | 0.05 | 0.979 | Lu 88% |
| 98 | 3.13 to 3.17 | 1.52 | 0.05 | 0.979 | Lu 87% |
| 99 | 3.14 to 3.19 | 1.53 | 0.04 | 0.979 | Lu 87% |
| 100 | 3.16 to 3.21 | 1.53 | 0.05 | 0.979 | Lu 88% |
| 101 | 3.18 to 3.23 | 1.51 | 0.05 | 0.978 | Lu 87% |
| 102 | 3.20 to 3.25 | 1.53 | 0.04 | 0.978 | Lu 85% |
| 103 | 3.22 to 3.26 | 1.53 | 0.05 | 0.978 | Lu 86% |
| 104 | 3.25 to 3.29 | 1.55 | 0.04 | 0.978 | Lu 87% |
| 105 | 3.26 to 3.30 | 1.57 | 0.03 | 0.977 | Lu 86% |
| 106 | 3.28 to 3.32 | 1.58 | 0.03 | 0.977 | Lu 86% |
| 107 | 3.30 to 3.35 | 1.61 | 0.05 | 0.977 | Lu 86% |
| 108 | 3.32 to 3.36 | 1.62 | 0.04 | 0.977 | Lu 86% |
| 109 | 3.33 to 3.38 | 1.63 | 0.03 | 0.976 | Lu 86% |
| 110 | 3.35 to 3.41 | 1.63 | 0.04 | 0.976 | Lu 87% |
| 111 | 3.37 to 3.42 | 1.63 | 0.04 | 0.976 | Lu 87% |
| 112 | 3.38 to 3.44 | 1.63 | 0.03 | 0.976 | Lu 87% |
| 113 | 3.42 to 3.46 | 1.65 | 0.03 | 0.975 | Lu 86% |
| 114 | 3.44 to 3.47 | 1.65 | 0.04 | 0.975 | Lu 86% |
| 115 | 3.45 to 3.51 | 1.66 | 0.04 | 0.975 | Lu 87% |
| 116 | 3.49 to 3.53 | 1.65 | 0.04 | 0.974 | Lu 88% |
| 117 | 3.52 to 3.55 | 1.63 | 0.04 | 0.974 | Lu 88% |
| 118 | 3.52 to 3.58 | 1.64 | 0.03 | 0.974 | Lu 87% |
| 119 | 3.55 to 3.59 | 1.61 | 0.03 | 0.973 | Lu 88% |
| 120 | 3.58 to 3.61 | 1.63 | 0.03 | 0.973 | Lu 88% |
| 121 | 3.60 to 3.65 | 1.63 | 0.03 | 0.973 | Lu 89% |
| 122 | 3.62 to 3.67 | 1.63 | 0.03 | 0.972 | Lu 89% |
| 123 | 3.65 to 3.73 | 1.57 | 0.03 | 0.971 | Lu 88% |
| 124 | 3.67 to 3.75 | 1.54 | 0.04 | 0.971 | Lu 88% |
| 125 | 3.75 to 3.83 | 1.65 | 0.03 | 0.970 | Lu 75% |
| 126 | 3.80 to 3.84 | 1.55 | 0.03 | 0.969 | Lu 78% |
| 127 | 4.34 to 4.37 | 1.76 | 0.01 | 0.961 | Ge 76% |
| 128 | 4.36 to 4.38 | 1.75 | 0.02 | 0.960 | Ge 76% |
| 129 | 4.39 to 4.41 | 1.65 | 0.02 | 0.960 | Ge 79% |
| 130 | 4.40 to 4.42 | 1.63 | 0.01 | 0.960 | Ge 78% |
| 131 | 4.45 to 4.47 | 1.84 | 0.01 | 0.959 | Ge 80% |
| 132 | 4.46 to 4.49 | 1.83 | 0.02 | 0.958 | Ge 78% |
| 133 | 4.49 to 4.51 | 1.81 | 0.01 | 0.958 | Ge 77% |
| 134 | 4.50 to 4.53 | 1.80 | 0.01 | 0.958 | Ge 76% |
| 135 | 4.53 to 4.55 | 1.74 | 0.02 | 0.957 | Ge 77% |
| 136 | 4.55 to 4.56 | 1.83 | 0.01 | 0.957 | Ge 76% |
| 137 | 4.71 to 4.72 | 1.90 | 0.01 | 0.954 | Ge 80% |
| 138 | 4.72 to 4.73 | 1.88 | 0.01 | 0.954 | Ge 80% |
| 139 | 4.96 to 4.98 | 1.43 | 0.01 | 0.949 | Ge 78% |
| 140 | 4.99 to 5.00 | 1.41 | 0.01 | 0.948 | Ge 79% |
| 141 | 5.26 to 5.26 | 1.22 | 0.00 | 0.943 | Ge 86% |
| 142 | 5.26 to 5.26 | 1.22 | 0.01 | 0.943 | Ge 86% |
| 143 | 5.35 to 5.37 | 1.31 | 0.01 | 0.941 | Ge 86% |
| 144 | 5.41 to 5.43 | 1.25 | 0.01 | 0.940 | Ge 87% |

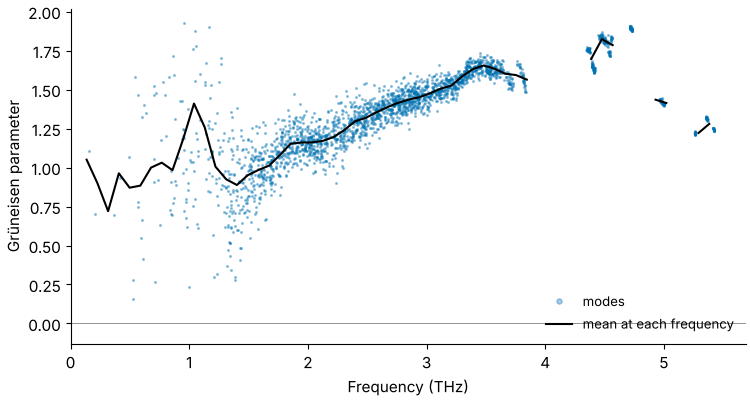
The volume Grüneisen parameters of 2,500 modes of ordering F2-1 picked at random from the mesh, of which 2 lie outside the plot. A positive one softens as the crystal swells. Modes with a negative one hold 0.0% of the heat capacity at 300 K.

#### Expansion to first order

Warming at a fixed cell builds up a thermal pressure, positive in compression, whose slope with temperature is Σ c·γᵢ/V over the modes, where c is a mode's heat capacity. Letting the cell yield turns that into α = S·Σ c·γ/V. At 300 K, Cv = 2.9451 k per atom and V = 25.371 Å³ per atom, so Cv/V = 1.6027 MPa/K.

| Direction | γ, weighted by heat capacity | Thermal pressure's slope (MPa/K) | α (10⁻⁶/K) |
| --- | --- | --- | --- |
| xx | 1.455 | 2.331 | 14.85 |
| yy | 1.237 | 1.983 | 5.74 |
| zz | 1.381 | 2.214 | 12.79 |
| yz | 0.000 | 0.000 | 0.00 |
| xz | −0.050 | −0.080 | −2.76 |
| xy | 0.000 | 0.000 | 0.00 |

The first three add up to a volume coefficient of 33.4×10⁻⁶/K, and the shears are engineering strains. The tensor's principal values are 5.7, 12.1, 15.5×10⁻⁶/K. Zero-point motion alone swells the static cell by 0.24% in volume. The heat capacity at constant pressure adds T·V·α·C·α, which is 0.0411 k per atom at 300 K.

| T (K) | γ = αBV/Cv | α along a (10⁻⁶/K) | along b | along c | α volume | Volume over the static one (%) | Cp (J/(K mol of atoms)) |
| --- | --- | --- | --- | --- | --- | --- | --- |
| 30 | 1.240 | 5.05 | 0.26 | 4.45 | 9.38 | 0.246 | 7.600 |
| 40 | 1.283 | 7.44 | 1.26 | 6.44 | 14.68 | 0.258 | 11.506 |
| 50 | 1.309 | 9.24 | 2.18 | 8.02 | 18.92 | 0.275 | 14.546 |
| 75 | 1.341 | 11.88 | 3.74 | 10.45 | 25.48 | 0.331 | 19.147 |
| 100 | 1.354 | 13.12 | 4.54 | 11.66 | 28.72 | 0.399 | 21.403 |
| 125 | 1.360 | 13.78 | 4.98 | 12.32 | 30.46 | 0.473 | 22.626 |
| 150 | 1.363 | 14.15 | 5.25 | 12.71 | 31.49 | 0.551 | 23.357 |
| 200 | 1.367 | 14.55 | 5.53 | 13.13 | 32.56 | 0.711 | 24.154 |
| 250 | 1.369 | 14.74 | 5.66 | 13.33 | 33.09 | 0.876 | 24.571 |
| 300 | 1.369 | 14.84 | 5.74 | 13.44 | 33.37 | 1.042 | 24.828 |
| 350 | 1.370 | 14.90 | 5.78 | 13.51 | 33.55 | 1.209 | 25.009 |
| 400 | 1.370 | 14.95 | 5.81 | 13.55 | 33.67 | 1.377 | 25.148 |
| 450 | 1.371 | 14.97 | 5.83 | 13.58 | 33.75 | 1.546 | 25.262 |
| 500 | 1.371 | 14.99 | 5.85 | 13.60 | 33.80 | 1.715 | 25.361 |
| 600 | 1.371 | 15.02 | 5.87 | 13.63 | 33.88 | 2.053 | 25.531 |
| 700 | 1.371 | 15.04 | 5.88 | 13.65 | 33.92 | 2.392 | 25.681 |
| 800 | 1.371 | 15.05 | 5.89 | 13.66 | 33.95 | 2.732 | 25.820 |
| 900 | 1.371 | 15.06 | 5.89 | 13.67 | 33.97 | 3.071 | 25.953 |
| 1000 | 1.371 | 15.06 | 5.90 | 13.67 | 33.99 | 3.411 | 26.082 |

Under 30 K the mesh is too coarse for the few modes that count.

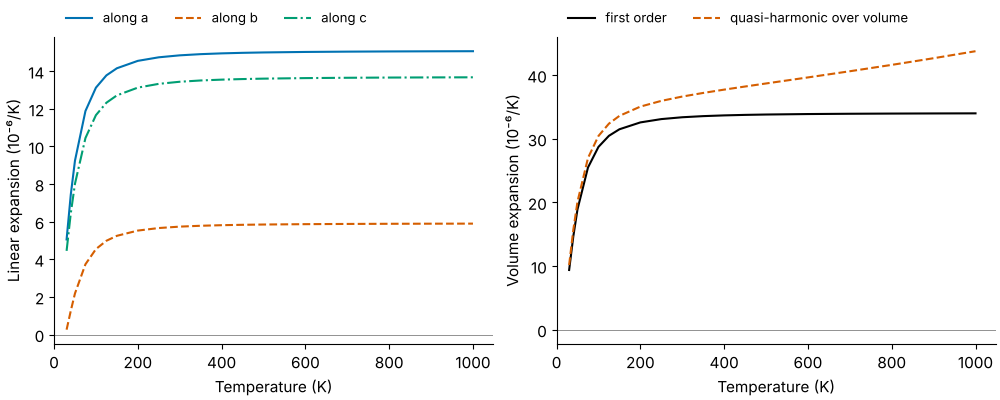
The coefficients of thermal expansion of ordering F2-1, along the conventional cell's axes to first order (left) and of its volume (right). The quasi-harmonic curve ends where its least free energy leaves the volumes in the fit, or at 1,000 K.

#### The quasi-harmonic approximation over volume

At each of these volumes the cell's shape and the atoms were relaxed in the static potential, and the phonons were calculated again. Energies are in meV per atom, the static one being measured from the static minimum.

| Change (%) | Volume (Å³/atom) | Static energy | Static pressure (GPa) | Lowest mode (THz) | Mean (THz) | Phonons' free energy at 0 K | 300 K | 600 K | 900 K | In the fit |
| --- | --- | --- | --- | --- | --- | --- | --- | --- | --- | --- |
| −3.5 | 24.483 | 6.77 | 2.517 | 0.16 | 2.915 | 18.09 | −64.26 | −237.24 | −450.53 | yes |
| −2.0 | 24.864 | 2.15 | 1.384 | 0.16 | 2.852 | 17.69 | −65.92 | −240.51 | −455.42 | yes |
| −1.0 | 25.117 | 0.53 | 0.674 | 0.15 | 2.811 | 17.44 | −67.03 | −242.69 | −458.68 | yes |
| 0.0 | 25.371 | 0.00 | 0.000 | 0.15 | 2.771 | 17.19 | −68.11 | −244.81 | −461.85 | yes |
| 1.0 | 25.625 | 0.51 | −0.642 | 0.15 | 2.731 | 16.94 | −69.23 | −247.01 | −465.15 | yes |
| 2.0 | 25.879 | 2.02 | −1.253 | 0.15 | 2.690 | 16.69 | −70.40 | −249.33 | −468.62 | yes |
| 3.5 | 26.259 | 6.02 | −2.110 | 0.15 | 2.630 | 16.32 | −72.14 | −252.76 | −473.75 | yes |
| 5.0 | 26.640 | 12.00 | −2.911 | 0.14 | 2.574 | 15.97 | −73.78 | −256.01 | −478.61 | yes |
| 7.0 | 27.147 | 22.77 | −3.875 | 0.14 | 2.497 | 15.49 | −76.20 | −260.79 | −485.77 | yes |
| 9.5 | 27.781 | 40.31 | −4.962 | 0.13 | 2.406 | 14.93 | −79.07 | −266.47 | −494.26 | yes |

The static energy is fitted by a third-order Birch–Murnaghan curve, which gives the calculated pressures within 0.01 GPa, and the phonons' free energy by a parabola, which misses it at 300 K by at most 0.052 meV per atom. Their sum F is least at the equilibrium volume. There B = V·∂²F/∂V², α = (∂s/∂V)/B with s the entropy, and Cp = Cv + T·V·B·α².

| T (K) | Volume (Å³/atom) | B (GPa) | α volume (10⁻⁶/K) | The same to first order | Cp (J/(K mol of atoms)) |
| --- | --- | --- | --- | --- | --- |
| 0 | 25.4322 | 65.3 | 0.0 | 0.0 | 0.000 |
| 50 | 25.4421 | 65.1 | 20.1 | 18.9 | 14.605 |
| 75 | 25.4578 | 64.9 | 27.0 | 25.5 | 19.199 |
| 100 | 25.4759 | 64.6 | 30.4 | 28.7 | 21.450 |
| 125 | 25.4957 | 64.4 | 32.4 | 30.5 | 22.670 |
| 150 | 25.5172 | 64.1 | 33.6 | 31.5 | 23.399 |
| 200 | 25.5609 | 63.6 | 35.0 | 32.6 | 24.199 |
| 250 | 25.6062 | 63.0 | 35.9 | 33.1 | 24.622 |
| 300 | 25.6532 | 62.4 | 36.6 | 33.4 | 24.890 |
| 350 | 25.7002 | 61.9 | 37.2 | 33.6 | 25.083 |
| 400 | 25.7489 | 61.3 | 37.7 | 33.7 | 25.237 |
| 450 | 25.7975 | 60.7 | 38.2 | 33.7 | 25.368 |
| 500 | 25.8470 | 60.2 | 38.7 | 33.8 | 25.487 |
| 600 | 25.9484 | 59.0 | 39.6 | 33.9 | 25.704 |
| 700 | 26.0531 | 57.8 | 40.6 | 33.9 | 25.912 |
| 800 | 26.1603 | 56.6 | 41.6 | 34.0 | 26.119 |
| 900 | 26.2708 | 55.4 | 42.7 | 34.0 | 26.333 |
| 1000 | 26.3846 | 54.2 | 43.8 | 34.0 | 26.556 |

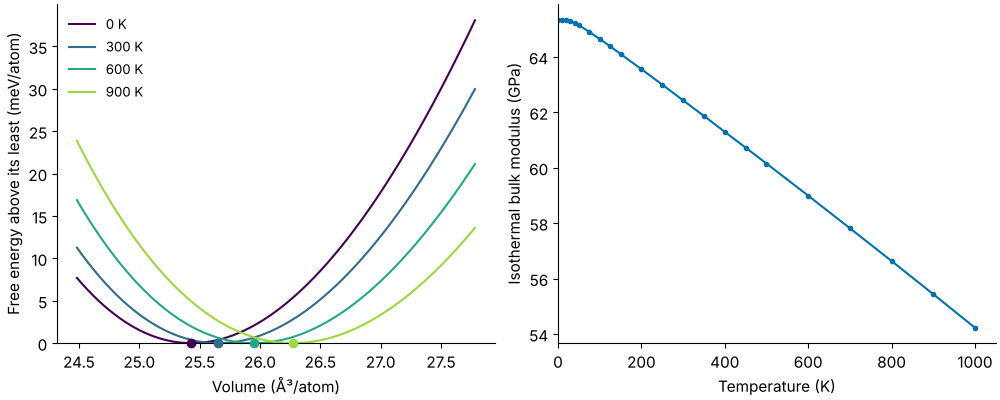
The fitted quasi-harmonic free energy of ordering F2-1 against volume, each curve measured from its own lowest value, with a dot on each minimum that lies inside the range (left). The bulk modulus is the curvature at the minimum (right).

#### Error bars

The first-order calculation was repeated with a supercell of 864 atoms, a mesh of 6×6×4 and strains of ±1.0%. Its lowest mode is 0.22 THz. At 300 K the two runs give the following.

| Run | α along a (10⁻⁶/K) | along b | along c | α volume | γ = αBV/Cv | Static B (GPa) | Cp (J/(K mol of atoms)) | Entropy (J/(K mol of atoms)) |
| --- | --- | --- | --- | --- | --- | --- | --- | --- |
| Main | 14.84 | 5.74 | 13.44 | 33.37 | 1.37 | 65.76 | 24.83 | 47.31 |
| Repeated | 16.05 | 7.28 | 12.23 | 34.86 | 1.43 | 65.74 | 24.86 | 47.31 |

The fit over volume was repeated without an outer volume.

| Fit | B (GPa) | α volume (10⁻⁶/K) |
| --- | --- | --- |
| All volumes | 62.43 | 36.63 |
| Without the smallest | 62.50 | 36.62 |
| Without the largest | 62.27 | 36.73 |

The potential was tested against r²SCAN+rVV10 in a cell of 48 atoms of ordering F2-1, at rest and with every atom moved at random by about 0.06 Å along each axis, one way and then the opposite way. The part of the forces that changes sign is harmonic, and the part that keeps its sign is anharmonic.

| Part | DFT's rms force (eV/Å) | The potential's over DFT's, by least squares | Rms miss |
| --- | --- | --- | --- |
| Harmonic | 0.3324 | 0.98 | 8% |
| Anharmonic | 0.0512 | 0.74 | 44% |

DFT's energies can be held against its forces F, which give the energy's slope −Σ F·u along the displacements u.

| Point | Free energy (eV) | Slope (eV) |
| --- | --- | --- |
| At rest | −1743.7975 | 0.0089 |
| Moved one way | −1742.6407 | 2.3130 |
| Moved the opposite way | −1742.6743 | −2.4167 |

The two moved cells' energies differ by 0.034 eV. By Simpson's rule, which weighs the slopes by 4/3, 1/3 and 1/3, they should differ by −0.023 eV. So the forces probably hadn't settled.

Scaling each set of constants to match DFT gives a further row. The expansion goes as the cubic constants over the square of the harmonic ones, γ as their plain ratio, B as the harmonic ones, and the entropy as −1.5R times their logarithm.

| Value | Source | Arithmetic | Change |
| --- | --- | --- | --- |
| Volume expansion, first order (10⁻⁶/K) | supercell, mesh and strain | 34.86 − 33.37 | 1.49 |
| Volume expansion, first order (10⁻⁶/K) | the two theories | 36.63 − 33.37 | 3.26 |
| Volume expansion, first order (10⁻⁶/K) | the overall force ratio to DFT | 33.37 × (0.98²/0.74 − 1) | 9.94 |
| Volume expansion, quasi-harmonic over volume (10⁻⁶/K) | the two theories | 33.37 − 36.63 | −3.26 |
| Volume expansion, quasi-harmonic over volume (10⁻⁶/K) | the fit's range | 36.73 − 36.63 | 0.10 |
| Volume expansion, quasi-harmonic over volume (10⁻⁶/K) | the overall force ratio to DFT | 36.63 × (0.98²/0.74 − 1) | 10.91 |
| Grüneisen parameter, αBV/Cv | supercell, mesh and strain | 1.43 − 1.37 | 0.06 |
| Grüneisen parameter, αBV/Cv | the two theories | 3.26 × 0.0410, which is BV/Cv in 10⁶ K | 0.13 |
| Grüneisen parameter, αBV/Cv | the overall force ratio to DFT | 1.37 × (0.98/0.74 − 1) | 0.44 |
| Cp (J/(K mol of atoms)) | supercell, mesh and strain | 24.86 − 24.83 | 0.03 |
| Cp (J/(K mol of atoms)) | the expansion's bar | 2 × 10.57/33.37 × 0.34, which is Cp − Cv | 0.22 |
| Vibrational entropy (J/(K mol of atoms)) | supercell, mesh and strain | 47.31 − 47.31 | 0.00 |
| Vibrational entropy (J/(K mol of atoms)) | the overall force ratio to DFT | 1.5R × ln 0.98 | −0.25 |
| Static bulk modulus (GPa) | supercell, mesh and strain | 65.74 − 65.76 | −0.02 |
| Static bulk modulus (GPa) | the overall force ratio to DFT | 65.76 × (1/0.98 − 1) | 1.34 |
| Bulk modulus, quasi-harmonic over volume (GPa) | the fit's range | 62.27 − 62.43 | −0.16 |
| Bulk modulus, quasi-harmonic over volume (GPa) | the overall force ratio to DFT | 62.43 × (1/0.98 − 1) | 1.27 |

A value's bar is the root of the sum of the squares of its changes, and at least one in the last place that is printed.

### Ordering F2-6

The ordering (C2, 48 atoms) was taken from DFT and relaxed again in the learned potential, since phonons need a structure at rest in the forces that are used. Its volume went from 25.535 to 25.425 Å³ per atom, a change of −0.4%, and the furthest that an atom moved within the cell was 0.042 Å. The conventional cell is then a = 18.207, b = 11.964 and c = 11.461 Å, with α = 90.0°, β = 102.1° and γ = 90.0°.

The force constants come from moving each of the 48 atoms of the primitive cell by ±0.02 Å along three axes, in a supercell of 1584 atoms whose shortest repeat is 36.5 Å. On a mesh of 8×8×6 wave vectors, which avoids Γ, the frequencies reach 5.57 THz and average 2.77 THz. The lowest is 0.14 THz, so none is imaginary.

The mesh's modes are spread as follows, per atom of the crystal. Each mode is divided among the elements by their shares of its kinetic energy.

| Frequency (THz) | All | Ge | Lu | Au |
| --- | --- | --- | --- | --- |
| 0.00 to 0.19 | 0.0003 | 0.0000 | 0.0003 | 0.0000 |
| 0.19 to 0.37 | 0.0016 | 0.0001 | 0.0013 | 0.0002 |
| 0.37 to 0.56 | 0.0053 | 0.0003 | 0.0042 | 0.0008 |
| 0.56 to 0.74 | 0.0122 | 0.0006 | 0.0096 | 0.0020 |
| 0.74 to 0.93 | 0.0243 | 0.0012 | 0.0188 | 0.0043 |
| 0.93 to 1.11 | 0.0483 | 0.0022 | 0.0361 | 0.0100 |
| 1.11 to 1.30 | 0.0723 | 0.0031 | 0.0538 | 0.0153 |
| 1.30 to 1.48 | 0.1146 | 0.0051 | 0.0874 | 0.0220 |
| 1.48 to 1.67 | 0.1526 | 0.0055 | 0.1106 | 0.0365 |
| 1.67 to 1.86 | 0.1681 | 0.0061 | 0.1266 | 0.0354 |
| 1.86 to 2.04 | 0.2063 | 0.0079 | 0.1652 | 0.0332 |
| 2.04 to 2.23 | 0.1863 | 0.0070 | 0.1545 | 0.0248 |
| 2.23 to 2.41 | 0.1959 | 0.0062 | 0.1662 | 0.0235 |
| 2.41 to 2.60 | 0.2131 | 0.0055 | 0.1838 | 0.0237 |
| 2.60 to 2.78 | 0.2217 | 0.0054 | 0.1885 | 0.0278 |
| 2.78 to 2.97 | 0.2198 | 0.0042 | 0.1908 | 0.0248 |
| 2.97 to 3.16 | 0.2229 | 0.0043 | 0.1931 | 0.0255 |
| 3.16 to 3.34 | 0.2157 | 0.0041 | 0.1870 | 0.0246 |
| 3.34 to 3.53 | 0.1695 | 0.0023 | 0.1490 | 0.0182 |
| 3.53 to 3.71 | 0.1121 | 0.0017 | 0.0988 | 0.0116 |
| 3.71 to 3.90 | 0.0623 | 0.0007 | 0.0512 | 0.0104 |
| 4.27 to 4.45 | 0.0828 | 0.0640 | 0.0187 | 0.0001 |
| 4.45 to 4.64 | 0.1047 | 0.0812 | 0.0234 | 0.0001 |
| 4.64 to 4.83 | 0.0278 | 0.0222 | 0.0056 | 0.0000 |
| 4.83 to 5.01 | 0.0347 | 0.0270 | 0.0078 | 0.0000 |
| 5.01 to 5.20 | 0.0208 | 0.0169 | 0.0040 | 0.0000 |
| 5.20 to 5.38 | 0.0556 | 0.0482 | 0.0072 | 0.0002 |
| 5.38 to 5.57 | 0.0486 | 0.0419 | 0.0067 | 0.0000 |

#### Heat capacity and entropy

With x = hν/kT, a mode adds k·x²eˣ/(eˣ − 1)² to the heat capacity, k[x/(eˣ − 1) − ln(1 − e⁻ˣ)] to the entropy, and hν/2 + kT ln(1 − e⁻ˣ) to the free energy. These are averaged over the mesh, and given per atom. The mean square frequency is 8.75 THz², which corresponds to a Debye temperature of (h/k)·√(5⟨ν²⟩/3) = 183 K.

| T (K) | Free energy (meV) | Energy (meV) | Entropy (k) | Cv (k) | Cv (J/(g K)) |
| --- | --- | --- | --- | --- | --- |
| 0 | 17.16 | 17.16 | 0.0000 | 0.0000 | 0.0000 |
| 30 | 16.88 | 17.91 | 0.4008 | 0.9239 | 0.0466 |
| 40 | 16.39 | 18.92 | 0.7330 | 1.3913 | 0.0701 |
| 50 | 15.61 | 20.28 | 1.0842 | 1.7531 | 0.0884 |
| 75 | 12.36 | 24.72 | 1.9119 | 2.2985 | 0.1159 |
| 100 | 7.46 | 29.99 | 2.6138 | 2.5643 | 0.1293 |
| 125 | 1.18 | 35.68 | 3.2028 | 2.7070 | 0.1365 |
| 150 | −6.27 | 41.61 | 3.7044 | 2.7907 | 0.1407 |
| 200 | −24.07 | 53.85 | 4.5210 | 2.8788 | 0.1451 |
| 250 | −44.99 | 66.35 | 5.1685 | 2.9214 | 0.1473 |
| 300 | −68.45 | 79.00 | 5.7034 | 2.9450 | 0.1485 |
| 350 | −94.03 | 91.72 | 6.1585 | 2.9594 | 0.1492 |
| 400 | −121.43 | 104.49 | 6.5543 | 2.9688 | 0.1497 |
| 450 | −150.44 | 117.30 | 6.9044 | 2.9753 | 0.1500 |
| 500 | −180.88 | 130.13 | 7.2181 | 2.9800 | 0.1502 |
| 600 | −245.49 | 155.83 | 7.7620 | 2.9861 | 0.1505 |
| 700 | −314.42 | 181.58 | 8.2226 | 2.9897 | 0.1507 |
| 800 | −387.03 | 207.36 | 8.6220 | 2.9921 | 0.1508 |
| 900 | −462.88 | 233.15 | 8.9746 | 2.9938 | 0.1509 |
| 1000 | −541.60 | 258.95 | 9.2900 | 2.9950 | 0.1510 |

#### Stiffness

The cell was strained by ±0.6% in each of the six Voigt directions, with shears as engineering strains, and its atoms were relaxed each time. x, y and z are the Cartesian axes in which the conventional cell's unit vectors are a = (1.000, 0.000, 0.004), b = (0.000, 1.000, 0.000), c = (−0.214, 0.000, 0.977). Stresses are in GPa, and positive in tension.

| Strain | xx | yy | zz | yz | xz | xy | Energy (meV/atom) | Largest shift (Å) |
| --- | --- | --- | --- | --- | --- | --- | --- | --- |
| +xx | 0.625 | 0.265 | 0.256 | 0.000 | −0.033 | 0.000 | 0.302 | 0.013 |
| −xx | −0.647 | −0.274 | −0.263 | 0.000 | 0.032 | 0.000 | 0.309 | 0.013 |
| +yy | 0.265 | 0.630 | 0.307 | 0.000 | −0.006 | 0.000 | 0.305 | 0.006 |
| −yy | −0.278 | −0.642 | −0.317 | 0.000 | 0.006 | 0.000 | 0.308 | 0.006 |
| +zz | 0.255 | 0.307 | 0.592 | 0.000 | 0.055 | 0.000 | 0.285 | 0.009 |
| −zz | −0.267 | −0.318 | −0.606 | 0.000 | −0.055 | 0.000 | 0.289 | 0.009 |
| +yz | −0.001 | −0.001 | −0.002 | 0.271 | 0.000 | −0.018 | 0.131 | 0.007 |
| −yz | −0.001 | −0.001 | −0.002 | −0.271 | 0.000 | 0.018 | 0.131 | 0.007 |
| +xz | −0.033 | −0.008 | 0.055 | 0.000 | 0.257 | 0.000 | 0.125 | 0.005 |
| −xz | 0.033 | 0.004 | −0.055 | 0.000 | −0.260 | 0.000 | 0.126 | 0.005 |
| +xy | −0.002 | −0.002 | −0.002 | −0.018 | 0.000 | 0.190 | 0.091 | 0.005 |
| −xy | −0.002 | −0.002 | −0.002 | 0.018 | 0.000 | −0.190 | 0.091 | 0.005 |

Each column of the stiffness is the difference between two such stresses over 0.012. So C₁₁ = (0.625 − (−0.647))/0.012 = 106.0 GPa. Making the matrix symmetric and giving it the relaxed structure's symmetry changes no entry by more than 0.2 GPa.

| C (GPa) | xx | yy | zz | yz | xz | xy |
| --- | --- | --- | --- | --- | --- | --- |
| xx | 106.0 | 45.1 | 43.4 | 0.0 | −5.5 | 0.0 |
| yy | 45.1 | 106.0 | 52.1 | 0.0 | −1.0 | 0.0 |
| zz | 43.4 | 52.1 | 99.8 | 0.0 | 9.2 | 0.0 |
| yz | 0.0 | 0.0 | 0.0 | 45.2 | 0.0 | −2.9 |
| xz | −5.5 | −1.0 | 9.2 | 0.0 | 43.1 | 0.0 |
| xy | 0.0 | 0.0 | 0.0 | −2.9 | 0.0 | 31.7 |

Its least eigenvalue is 31.1 GPa, so it resists every strain. Its inverse is the compliance S, and one over the sum of S's upper left nine entries is the static bulk modulus under even pressure, 65.8 GPa.

#### Grüneisen parameters

The force constants were calculated again in each of the twelve strained cells. A mode with eigenvector e and angular frequency ω then has γᵢ = −⟨e|∂D/∂εᵢ|e⟩/(2ω²) = −∂ln ω/∂εᵢ, where D is the dynamical matrix, and its volume parameter is the mean of γ along x, y and z. The optical modes at Γ are these. Each tensor is given the relaxed structure's symmetry, since a supercell can have less. Modes within 0.005 THz share their mean.

| Mode | THz | Mostly | γ xx | γ yy | γ zz | γ volume |
| --- | --- | --- | --- | --- | --- | --- |
| 4 | 0.97 | Lu 72% | 2.68 | 3.62 | 2.04 | 2.78 |
| 5 | 1.26 | Lu 70% | 4.02 | 1.85 | 1.47 | 2.44 |
| 6 | 1.27 | Lu 77% | 1.25 | 0.28 | 1.48 | 1.00 |
| 7 | 1.30 | Lu 76% | 2.06 | −0.13 | 0.39 | 0.78 |
| 8 | 1.38 | Lu 64% | 2.27 | −0.83 | 3.50 | 1.65 |
| 9 | 1.40 | Lu 65% | 0.25 | 1.13 | 1.37 | 0.92 |
| 10 | 1.42 | Lu 72% | −0.04 | 1.11 | 1.05 | 0.71 |
| 11 | 1.46 | Lu 74% | 2.62 | 0.85 | 0.66 | 1.38 |
| 12 | 1.47 | Lu 67% | 1.52 | 1.09 | 1.05 | 1.22 |
| 13 | 1.49 | Lu 66% | 2.81 | −0.77 | 1.63 | 1.22 |
| 14 | 1.50 | Lu 84% | 2.17 | 0.50 | 1.28 | 1.31 |
| 15 | 1.53 | Lu 93% | 2.01 | 0.86 | 0.55 | 1.14 |
| 16 | 1.53 | Lu 75% | 2.03 | 1.34 | 0.56 | 1.31 |
| 17 | 1.56 | Lu 76% | 1.83 | 0.49 | 1.01 | 1.11 |
| 18 | 1.57 | Lu 71% | 1.51 | 0.32 | 1.30 | 1.04 |
| 19 | 1.65 | Lu 71% | 1.38 | 0.69 | 0.77 | 0.95 |
| 20 | 1.68 | Lu 75% | 1.24 | 0.79 | 2.05 | 1.36 |
| 21 | 1.70 | Lu 68% | 1.04 | 0.75 | 1.49 | 1.10 |
| 22 | 1.73 | Lu 68% | 2.19 | 0.21 | 2.52 | 1.64 |
| 23 | 1.74 | Lu 70% | 1.53 | 0.43 | 1.25 | 1.07 |
| 24 | 1.75 | Lu 68% | 1.82 | 0.82 | 1.35 | 1.33 |
| 25 | 1.76 | Lu 80% | 1.82 | 0.82 | 1.35 | 1.33 |
| 26 | 1.80 | Lu 73% | 1.39 | 1.11 | 1.19 | 1.23 |
| 27 | 1.81 | Lu 78% | 1.74 | 0.92 | 1.58 | 1.41 |
| 28 | 1.81 | Lu 83% | 1.74 | 0.92 | 1.58 | 1.41 |
| 29 | 1.83 | Lu 89% | 0.98 | 1.26 | 1.30 | 1.18 |
| 30 | 1.86 | Lu 80% | 2.04 | 0.76 | 0.92 | 1.24 |
| 31 | 1.86 | Lu 75% | 2.04 | 0.76 | 0.92 | 1.24 |
| 32 | 1.87 | Lu 81% | 1.52 | 1.00 | 1.13 | 1.22 |
| 33 | 1.91 | Lu 91% | 1.29 | 1.33 | 1.42 | 1.35 |
| 34 | 1.92 | Lu 89% | 1.29 | 1.33 | 1.42 | 1.35 |
| 35 | 1.93 | Lu 73% | 0.83 | 0.92 | 1.15 | 0.97 |
| 36 | 1.96 | Lu 89% | 0.86 | 1.22 | 0.83 | 0.97 |
| 37 | 1.97 | Lu 76% | 0.86 | 1.12 | 0.77 | 0.91 |
| 38 | 2.01 | Lu 72% | 2.02 | 0.57 | 1.25 | 1.28 |
| 39 | 2.04 | Lu 83% | 0.86 | 1.52 | 1.17 | 1.18 |
| 40 | 2.07 | Lu 88% | 0.32 | 1.35 | 1.33 | 1.00 |
| 41 | 2.10 | Lu 82% | 1.12 | 1.27 | 1.66 | 1.35 |
| 42 | 2.13 | Lu 70% | 1.38 | 1.48 | 1.14 | 1.33 |
| 43 | 2.13 | Lu 74% | 1.38 | 1.48 | 1.14 | 1.33 |
| 44 | 2.14 | Lu 83% | 1.72 | 1.36 | 0.80 | 1.30 |
| 45 | 2.17 | Lu 87% | 1.32 | 1.76 | 1.54 | 1.54 |
| 46 | 2.20 | Lu 95% | 0.98 | 0.98 | 0.98 | 0.98 |
| 47 | 2.22 | Lu 94% | 1.38 | 1.30 | 0.69 | 1.12 |
| 48 | 2.25 | Lu 90% | 1.37 | 1.44 | 1.54 | 1.45 |
| 49 | 2.26 | Lu 88% | 1.43 | 1.38 | 1.04 | 1.28 |
| 50 | 2.27 | Lu 78% | 1.41 | 1.30 | 0.91 | 1.21 |
| 51 | 2.28 | Lu 89% | 1.36 | 1.26 | 1.20 | 1.27 |
| 52 | 2.32 | Lu 85% | 1.62 | 1.21 | 1.74 | 1.52 |
| 53 | 2.33 | Lu 87% | 1.78 | 1.66 | 0.90 | 1.45 |
| 54 | 2.35 | Lu 85% | 1.60 | 1.39 | 1.73 | 1.57 |
| 55 | 2.39 | Lu 94% | 1.34 | 1.28 | 1.42 | 1.35 |
| 56 | 2.40 | Lu 76% | 1.80 | 1.34 | 1.69 | 1.61 |
| 57 | 2.41 | Lu 84% | 2.07 | 1.54 | 1.29 | 1.63 |
| 58 | 2.42 | Lu 82% | 1.31 | 1.12 | 0.95 | 1.13 |
| 59 | 2.45 | Lu 76% | 1.95 | 1.29 | 1.18 | 1.47 |
| 60 | 2.47 | Lu 90% | 1.68 | 1.36 | 1.15 | 1.40 |
| 61 | 2.50 | Lu 83% | 1.76 | 1.21 | 1.54 | 1.50 |
| 62 | 2.51 | Lu 86% | 1.07 | 1.49 | 1.79 | 1.45 |
| 63 | 2.53 | Lu 80% | 1.39 | 1.48 | 1.29 | 1.38 |
| 64 | 2.53 | Lu 87% | 1.39 | 1.48 | 1.29 | 1.38 |
| 65 | 2.54 | Lu 87% | 1.51 | 1.51 | 1.52 | 1.51 |
| 66 | 2.55 | Lu 90% | 1.20 | 0.99 | 1.71 | 1.30 |
| 67 | 2.59 | Lu 81% | 1.64 | 1.48 | 1.12 | 1.41 |
| 68 | 2.61 | Lu 84% | 1.40 | 1.28 | 1.53 | 1.40 |
| 69 | 2.63 | Lu 79% | 1.19 | 1.27 | 1.21 | 1.22 |
| 70 | 2.65 | Lu 94% | 1.61 | 1.14 | 1.36 | 1.37 |
| 71 | 2.65 | Lu 86% | 1.48 | 1.21 | 1.11 | 1.27 |
| 72 | 2.69 | Lu 87% | 2.11 | 1.47 | 1.45 | 1.68 |
| 73 | 2.70 | Lu 80% | 1.84 | 1.36 | 1.33 | 1.51 |
| 74 | 2.71 | Lu 84% | 1.47 | 1.04 | 1.27 | 1.26 |
| 75 | 2.72 | Lu 90% | 1.97 | 1.52 | 1.40 | 1.63 |
| 76 | 2.75 | Lu 78% | 1.37 | 1.86 | 1.23 | 1.49 |
| 77 | 2.75 | Lu 95% | 1.37 | 1.86 | 1.23 | 1.49 |
| 78 | 2.76 | Lu 88% | 1.04 | 1.59 | 1.47 | 1.37 |
| 79 | 2.77 | Lu 84% | 1.48 | 1.51 | 0.94 | 1.31 |
| 80 | 2.78 | Lu 87% | 1.89 | 1.20 | 1.19 | 1.43 |
| 81 | 2.80 | Lu 85% | 1.99 | 1.28 | 1.18 | 1.48 |
| 82 | 2.86 | Lu 84% | 1.83 | 1.61 | 1.49 | 1.64 |
| 83 | 2.89 | Lu 81% | 1.38 | 1.53 | 1.71 | 1.54 |
| 84 | 2.91 | Lu 78% | 1.50 | 1.60 | 1.66 | 1.59 |
| 85 | 2.91 | Lu 91% | 1.50 | 1.60 | 1.66 | 1.59 |
| 86 | 2.93 | Lu 87% | 1.36 | 1.54 | 1.39 | 1.43 |
| 87 | 2.93 | Lu 80% | 1.36 | 1.54 | 1.39 | 1.43 |
| 88 | 2.94 | Lu 81% | 1.83 | 1.55 | 1.56 | 1.65 |
| 89 | 2.98 | Lu 92% | 1.56 | 1.43 | 1.27 | 1.42 |
| 90 | 2.99 | Lu 90% | 1.56 | 1.43 | 1.27 | 1.42 |
| 91 | 3.02 | Lu 87% | 1.79 | 1.51 | 1.19 | 1.50 |
| 92 | 3.02 | Lu 82% | 1.79 | 1.51 | 1.19 | 1.50 |
| 93 | 3.04 | Lu 84% | 1.50 | 1.39 | 1.62 | 1.50 |
| 94 | 3.05 | Lu 87% | 1.67 | 1.44 | 1.49 | 1.54 |
| 95 | 3.09 | Lu 89% | 1.75 | 1.33 | 1.43 | 1.50 |
| 96 | 3.09 | Lu 87% | 1.75 | 1.33 | 1.43 | 1.50 |
| 97 | 3.11 | Lu 93% | 1.79 | 1.09 | 1.41 | 1.43 |
| 98 | 3.14 | Lu 87% | 1.59 | 1.67 | 1.50 | 1.59 |
| 99 | 3.16 | Lu 89% | 1.54 | 1.50 | 1.60 | 1.55 |
| 100 | 3.17 | Lu 87% | 1.54 | 1.50 | 1.60 | 1.55 |
| 101 | 3.18 | Lu 90% | 1.77 | 1.38 | 1.93 | 1.70 |
| 102 | 3.18 | Lu 92% | 1.64 | 1.18 | 1.43 | 1.42 |
| 103 | 3.20 | Lu 88% | 1.61 | 1.24 | 1.73 | 1.53 |
| 104 | 3.23 | Lu 88% | 2.11 | 1.10 | 1.20 | 1.47 |
| 105 | 3.23 | Lu 88% | 1.72 | 1.47 | 1.50 | 1.56 |
| 106 | 3.27 | Lu 88% | 1.78 | 1.36 | 1.49 | 1.54 |
| 107 | 3.29 | Lu 85% | 2.21 | 1.56 | 1.27 | 1.68 |
| 108 | 3.31 | Lu 89% | 1.54 | 1.94 | 1.38 | 1.62 |
| 109 | 3.32 | Lu 84% | 1.77 | 1.54 | 1.57 | 1.63 |
| 110 | 3.33 | Lu 92% | 1.57 | 1.64 | 1.83 | 1.68 |
| 111 | 3.35 | Lu 88% | 1.80 | 1.53 | 1.60 | 1.64 |
| 112 | 3.35 | Lu 85% | 1.80 | 1.53 | 1.60 | 1.64 |
| 113 | 3.39 | Lu 81% | 1.52 | 1.67 | 1.71 | 1.63 |
| 114 | 3.42 | Lu 89% | 2.02 | 1.60 | 1.59 | 1.74 |
| 115 | 3.46 | Lu 91% | 2.17 | 1.63 | 0.96 | 1.59 |
| 116 | 3.47 | Lu 86% | 2.14 | 1.72 | 1.44 | 1.76 |
| 117 | 3.49 | Lu 86% | 2.20 | 1.45 | 1.47 | 1.71 |
| 118 | 3.50 | Lu 90% | 2.52 | 1.38 | 1.11 | 1.67 |
| 119 | 3.55 | Lu 95% | 1.67 | 1.39 | 1.42 | 1.49 |
| 120 | 3.61 | Lu 92% | 2.07 | 1.43 | 1.45 | 1.65 |
| 121 | 3.63 | Lu 87% | 1.99 | 1.75 | 1.33 | 1.69 |
| 122 | 3.68 | Lu 86% | 2.20 | 1.44 | 1.26 | 1.63 |
| 123 | 3.69 | Lu 91% | 2.11 | 1.55 | 1.31 | 1.66 |
| 124 | 3.73 | Lu 81% | 2.01 | 1.66 | 1.34 | 1.67 |
| 125 | 3.75 | Lu 76% | 1.98 | 1.61 | 1.50 | 1.69 |
| 126 | 3.78 | Lu 76% | 1.87 | 1.66 | 1.64 | 1.72 |
| 127 | 4.32 | Ge 79% | 0.86 | 1.99 | 2.44 | 1.76 |
| 128 | 4.37 | Ge 76% | 1.71 | 1.79 | 1.79 | 1.76 |
| 129 | 4.41 | Ge 77% | 1.26 | 2.19 | 2.04 | 1.83 |
| 130 | 4.44 | Ge 77% | 1.51 | 2.02 | 1.74 | 1.76 |
| 131 | 4.48 | Ge 77% | 2.02 | 1.76 | 1.72 | 1.83 |
| 132 | 4.51 | Ge 76% | 1.88 | 1.97 | 1.46 | 1.77 |
| 133 | 4.53 | Ge 77% | 1.40 | 2.35 | 1.60 | 1.78 |
| 134 | 4.56 | Ge 79% | 2.12 | 1.57 | 1.57 | 1.75 |
| 135 | 4.61 | Ge 77% | 2.80 | 2.19 | 0.25 | 1.75 |
| 136 | 4.76 | Ge 80% | 2.01 | 1.90 | 0.62 | 1.51 |
| 137 | 4.82 | Ge 78% | 1.99 | 2.22 | 0.23 | 1.48 |
| 138 | 4.95 | Ge 77% | 1.45 | 1.16 | 1.92 | 1.51 |
| 139 | 5.02 | Ge 79% | 1.05 | 1.63 | 1.04 | 1.24 |
| 140 | 5.28 | Ge 86% | 0.60 | 1.37 | 1.85 | 1.27 |
| 141 | 5.28 | Ge 87% | 0.60 | 1.37 | 1.85 | 1.27 |
| 142 | 5.37 | Ge 87% | 0.65 | 1.63 | 1.94 | 1.41 |
| 143 | 5.47 | Ge 85% | 0.52 | 2.12 | −0.08 | 0.85 |
| 144 | 5.52 | Ge 88% | 0.33 | 1.53 | 0.86 | 0.91 |

Over the whole mesh, with the branches numbered by frequency at each wave vector:

| Branch | Range (THz) | Mean γ | Its standard deviation | Heat capacity at 300 K (k) | Mostly |
| --- | --- | --- | --- | --- | --- |
| 1 | 0.14 to 0.97 | 1.07 | 0.18 | 0.999 | Lu 78% |
| 2 | 0.18 to 1.00 | 1.03 | 0.23 | 0.999 | Lu 77% |
| 3 | 0.30 to 1.08 | 1.33 | 0.37 | 0.998 | Lu 75% |
| 4 | 0.95 to 1.17 | 1.42 | 0.49 | 0.998 | Lu 74% |
| 5 | 1.03 to 1.26 | 1.35 | 0.29 | 0.997 | Lu 74% |
| 6 | 1.09 to 1.28 | 1.36 | 0.31 | 0.997 | Lu 74% |
| 7 | 1.14 to 1.31 | 1.33 | 0.31 | 0.997 | Lu 74% |
| 8 | 1.16 to 1.37 | 1.25 | 0.25 | 0.996 | Lu 76% |
| 9 | 1.22 to 1.39 | 1.20 | 0.21 | 0.996 | Lu 77% |
| 10 | 1.27 to 1.43 | 1.20 | 0.20 | 0.996 | Lu 76% |
| 11 | 1.28 to 1.46 | 1.20 | 0.17 | 0.996 | Lu 77% |
| 12 | 1.33 to 1.48 | 1.25 | 0.17 | 0.996 | Lu 76% |
| 13 | 1.39 to 1.50 | 1.30 | 0.15 | 0.995 | Lu 77% |
| 14 | 1.41 to 1.53 | 1.25 | 0.13 | 0.995 | Lu 76% |
| 15 | 1.44 to 1.56 | 1.29 | 0.13 | 0.995 | Lu 73% |
| 16 | 1.46 to 1.60 | 1.29 | 0.14 | 0.995 | Lu 74% |
| 17 | 1.49 to 1.62 | 1.29 | 0.12 | 0.995 | Lu 72% |
| 18 | 1.53 to 1.64 | 1.27 | 0.12 | 0.995 | Lu 72% |
| 19 | 1.56 to 1.66 | 1.28 | 0.12 | 0.994 | Lu 72% |
| 20 | 1.60 to 1.67 | 1.28 | 0.12 | 0.994 | Lu 71% |
| 21 | 1.63 to 1.71 | 1.29 | 0.13 | 0.994 | Lu 71% |
| 22 | 1.65 to 1.73 | 1.27 | 0.11 | 0.994 | Lu 72% |
| 23 | 1.68 to 1.75 | 1.30 | 0.10 | 0.994 | Lu 74% |
| 24 | 1.71 to 1.81 | 1.25 | 0.12 | 0.994 | Lu 75% |
| 25 | 1.74 to 1.82 | 1.24 | 0.10 | 0.993 | Lu 74% |
| 26 | 1.75 to 1.83 | 1.24 | 0.11 | 0.993 | Lu 75% |
| 27 | 1.78 to 1.85 | 1.28 | 0.11 | 0.993 | Lu 77% |
| 28 | 1.81 to 1.87 | 1.27 | 0.11 | 0.993 | Lu 78% |
| 29 | 1.82 to 1.88 | 1.26 | 0.10 | 0.993 | Lu 79% |
| 30 | 1.84 to 1.91 | 1.26 | 0.09 | 0.993 | Lu 79% |
| 31 | 1.86 to 1.92 | 1.26 | 0.08 | 0.992 | Lu 80% |
| 32 | 1.87 to 1.95 | 1.26 | 0.08 | 0.992 | Lu 80% |
| 33 | 1.89 to 1.97 | 1.24 | 0.08 | 0.992 | Lu 80% |
| 34 | 1.92 to 1.98 | 1.24 | 0.09 | 0.992 | Lu 80% |
| 35 | 1.93 to 2.00 | 1.23 | 0.09 | 0.992 | Lu 81% |
| 36 | 1.95 to 2.01 | 1.24 | 0.09 | 0.992 | Lu 81% |
| 37 | 1.96 to 2.03 | 1.24 | 0.08 | 0.992 | Lu 81% |
| 38 | 1.98 to 2.05 | 1.22 | 0.07 | 0.991 | Lu 81% |
| 39 | 2.00 to 2.08 | 1.23 | 0.06 | 0.991 | Lu 82% |
| 40 | 2.02 to 2.09 | 1.23 | 0.06 | 0.991 | Lu 81% |
| 41 | 2.03 to 2.13 | 1.22 | 0.07 | 0.991 | Lu 83% |
| 42 | 2.05 to 2.14 | 1.20 | 0.07 | 0.991 | Lu 82% |
| 43 | 2.06 to 2.16 | 1.21 | 0.07 | 0.991 | Lu 82% |
| 44 | 2.11 to 2.18 | 1.23 | 0.08 | 0.990 | Lu 82% |
| 45 | 2.11 to 2.19 | 1.26 | 0.08 | 0.990 | Lu 83% |
| 46 | 2.15 to 2.22 | 1.28 | 0.06 | 0.990 | Lu 84% |
| 47 | 2.17 to 2.23 | 1.26 | 0.10 | 0.990 | Lu 84% |
| 48 | 2.20 to 2.26 | 1.28 | 0.09 | 0.990 | Lu 85% |
| 49 | 2.22 to 2.27 | 1.29 | 0.10 | 0.989 | Lu 85% |
| 50 | 2.24 to 2.30 | 1.32 | 0.11 | 0.989 | Lu 85% |
| 51 | 2.26 to 2.33 | 1.30 | 0.09 | 0.989 | Lu 85% |
| 52 | 2.28 to 2.36 | 1.33 | 0.09 | 0.989 | Lu 85% |
| 53 | 2.29 to 2.37 | 1.34 | 0.10 | 0.989 | Lu 84% |
| 54 | 2.31 to 2.38 | 1.34 | 0.07 | 0.988 | Lu 84% |
| 55 | 2.34 to 2.40 | 1.33 | 0.08 | 0.988 | Lu 85% |
| 56 | 2.35 to 2.42 | 1.35 | 0.08 | 0.988 | Lu 85% |
| 57 | 2.37 to 2.43 | 1.36 | 0.07 | 0.988 | Lu 85% |
| 58 | 2.39 to 2.45 | 1.35 | 0.06 | 0.988 | Lu 86% |
| 59 | 2.41 to 2.48 | 1.36 | 0.07 | 0.987 | Lu 86% |
| 60 | 2.43 to 2.50 | 1.35 | 0.07 | 0.987 | Lu 86% |
| 61 | 2.45 to 2.51 | 1.36 | 0.06 | 0.987 | Lu 86% |
| 62 | 2.47 to 2.53 | 1.38 | 0.06 | 0.987 | Lu 86% |
| 63 | 2.47 to 2.55 | 1.38 | 0.06 | 0.987 | Lu 87% |
| 64 | 2.50 to 2.57 | 1.39 | 0.05 | 0.986 | Lu 86% |
| 65 | 2.52 to 2.58 | 1.38 | 0.07 | 0.986 | Lu 86% |
| 66 | 2.55 to 2.60 | 1.39 | 0.06 | 0.986 | Lu 87% |
| 67 | 2.56 to 2.62 | 1.40 | 0.07 | 0.986 | Lu 86% |
| 68 | 2.58 to 2.64 | 1.41 | 0.07 | 0.986 | Lu 86% |
| 69 | 2.59 to 2.66 | 1.41 | 0.07 | 0.985 | Lu 86% |
| 70 | 2.61 to 2.67 | 1.42 | 0.06 | 0.985 | Lu 85% |
| 71 | 2.62 to 2.69 | 1.42 | 0.06 | 0.985 | Lu 85% |
| 72 | 2.64 to 2.71 | 1.44 | 0.05 | 0.985 | Lu 85% |
| 73 | 2.65 to 2.72 | 1.44 | 0.06 | 0.985 | Lu 85% |
| 74 | 2.67 to 2.73 | 1.45 | 0.05 | 0.985 | Lu 84% |
| 75 | 2.69 to 2.75 | 1.46 | 0.06 | 0.984 | Lu 85% |
| 76 | 2.72 to 2.77 | 1.47 | 0.06 | 0.984 | Lu 84% |
| 77 | 2.74 to 2.78 | 1.47 | 0.05 | 0.984 | Lu 85% |
| 78 | 2.76 to 2.80 | 1.46 | 0.05 | 0.984 | Lu 85% |
| 79 | 2.76 to 2.82 | 1.48 | 0.05 | 0.984 | Lu 86% |
| 80 | 2.78 to 2.83 | 1.48 | 0.05 | 0.983 | Lu 86% |
| 81 | 2.80 to 2.85 | 1.48 | 0.05 | 0.983 | Lu 86% |
| 82 | 2.81 to 2.86 | 1.50 | 0.06 | 0.983 | Lu 86% |
| 83 | 2.82 to 2.89 | 1.49 | 0.06 | 0.983 | Lu 86% |
| 84 | 2.84 to 2.90 | 1.51 | 0.06 | 0.983 | Lu 86% |
| 85 | 2.86 to 2.92 | 1.50 | 0.05 | 0.982 | Lu 87% |
| 86 | 2.87 to 2.93 | 1.51 | 0.06 | 0.982 | Lu 87% |
| 87 | 2.89 to 2.96 | 1.52 | 0.04 | 0.982 | Lu 88% |
| 88 | 2.91 to 2.98 | 1.51 | 0.05 | 0.982 | Lu 88% |
| 89 | 2.93 to 3.01 | 1.51 | 0.06 | 0.981 | Lu 88% |
| 90 | 2.96 to 3.02 | 1.51 | 0.06 | 0.981 | Lu 88% |
| 91 | 2.97 to 3.03 | 1.52 | 0.04 | 0.981 | Lu 88% |
| 92 | 2.99 to 3.05 | 1.52 | 0.04 | 0.981 | Lu 87% |
| 93 | 3.02 to 3.06 | 1.52 | 0.05 | 0.980 | Lu 87% |
| 94 | 3.04 to 3.08 | 1.54 | 0.05 | 0.980 | Lu 87% |
| 95 | 3.05 to 3.10 | 1.55 | 0.05 | 0.980 | Lu 86% |
| 96 | 3.08 to 3.11 | 1.55 | 0.05 | 0.980 | Lu 86% |
| 97 | 3.09 to 3.13 | 1.57 | 0.06 | 0.980 | Lu 86% |
| 98 | 3.11 to 3.15 | 1.57 | 0.05 | 0.979 | Lu 85% |
| 99 | 3.12 to 3.16 | 1.57 | 0.05 | 0.979 | Lu 85% |
| 100 | 3.14 to 3.18 | 1.57 | 0.05 | 0.979 | Lu 86% |
| 101 | 3.16 to 3.20 | 1.57 | 0.05 | 0.979 | Lu 86% |
| 102 | 3.18 to 3.21 | 1.56 | 0.05 | 0.978 | Lu 86% |
| 103 | 3.20 to 3.23 | 1.57 | 0.05 | 0.978 | Lu 86% |
| 104 | 3.22 to 3.25 | 1.58 | 0.04 | 0.978 | Lu 87% |
| 105 | 3.23 to 3.27 | 1.60 | 0.04 | 0.978 | Lu 87% |
| 106 | 3.25 to 3.29 | 1.61 | 0.04 | 0.978 | Lu 86% |
| 107 | 3.27 to 3.31 | 1.62 | 0.03 | 0.977 | Lu 88% |
| 108 | 3.28 to 3.33 | 1.63 | 0.04 | 0.977 | Lu 87% |
| 109 | 3.29 to 3.35 | 1.63 | 0.04 | 0.977 | Lu 87% |
| 110 | 3.32 to 3.38 | 1.65 | 0.05 | 0.976 | Lu 87% |
| 111 | 3.33 to 3.40 | 1.68 | 0.04 | 0.976 | Lu 86% |
| 112 | 3.35 to 3.43 | 1.67 | 0.03 | 0.976 | Lu 86% |
| 113 | 3.38 to 3.44 | 1.65 | 0.04 | 0.976 | Lu 87% |
| 114 | 3.40 to 3.47 | 1.66 | 0.03 | 0.975 | Lu 89% |
| 115 | 3.45 to 3.49 | 1.68 | 0.03 | 0.975 | Lu 89% |
| 116 | 3.47 to 3.51 | 1.65 | 0.04 | 0.974 | Lu 89% |
| 117 | 3.48 to 3.53 | 1.68 | 0.05 | 0.974 | Lu 89% |
| 118 | 3.50 to 3.55 | 1.68 | 0.04 | 0.974 | Lu 89% |
| 119 | 3.53 to 3.57 | 1.65 | 0.05 | 0.974 | Lu 89% |
| 120 | 3.56 to 3.63 | 1.65 | 0.04 | 0.973 | Lu 87% |
| 121 | 3.57 to 3.63 | 1.66 | 0.05 | 0.973 | Lu 88% |
| 122 | 3.62 to 3.69 | 1.61 | 0.05 | 0.972 | Lu 88% |
| 123 | 3.64 to 3.71 | 1.59 | 0.04 | 0.972 | Lu 88% |
| 124 | 3.71 to 3.78 | 1.62 | 0.04 | 0.971 | Lu 83% |
| 125 | 3.75 to 3.83 | 1.67 | 0.04 | 0.970 | Lu 80% |
| 126 | 3.77 to 3.85 | 1.65 | 0.06 | 0.970 | Lu 83% |
| 127 | 4.32 to 4.33 | 1.79 | 0.01 | 0.961 | Ge 78% |
| 128 | 4.36 to 4.38 | 1.78 | 0.01 | 0.960 | Ge 76% |
| 129 | 4.39 to 4.41 | 1.83 | 0.01 | 0.960 | Ge 78% |
| 130 | 4.44 to 4.46 | 1.77 | 0.01 | 0.959 | Ge 77% |
| 131 | 4.47 to 4.48 | 1.81 | 0.01 | 0.958 | Ge 78% |
| 132 | 4.51 to 4.53 | 1.77 | 0.01 | 0.958 | Ge 77% |
| 133 | 4.53 to 4.54 | 1.78 | 0.01 | 0.957 | Ge 78% |
| 134 | 4.54 to 4.56 | 1.75 | 0.01 | 0.957 | Ge 78% |
| 135 | 4.60 to 4.62 | 1.74 | 0.01 | 0.956 | Ge 77% |
| 136 | 4.76 to 4.78 | 1.66 | 0.07 | 0.953 | Ge 80% |
| 137 | 4.82 to 4.85 | 1.39 | 0.03 | 0.952 | Ge 78% |
| 138 | 4.94 to 4.95 | 1.49 | 0.01 | 0.949 | Ge 77% |
| 139 | 5.02 to 5.07 | 1.13 | 0.09 | 0.947 | Ge 81% |
| 140 | 5.27 to 5.29 | 1.27 | 0.01 | 0.943 | Ge 87% |
| 141 | 5.28 to 5.30 | 1.26 | 0.01 | 0.942 | Ge 87% |
| 142 | 5.37 to 5.39 | 1.40 | 0.02 | 0.940 | Ge 87% |
| 143 | 5.39 to 5.46 | 0.91 | 0.04 | 0.940 | Ge 85% |
| 144 | 5.52 to 5.57 | 0.89 | 0.01 | 0.937 | Ge 87% |

#### Expansion to first order

Warming at a fixed cell builds up a thermal pressure, positive in compression, whose slope with temperature is Σ c·γᵢ/V over the modes, where c is a mode's heat capacity. Letting the cell yield turns that into α = S·Σ c·γ/V. At 300 K, Cv = 2.9450 k per atom and V = 25.425 Å³ per atom, so Cv/V = 1.5992 MPa/K.

| Direction | γ, weighted by heat capacity | Thermal pressure's slope (MPa/K) | α (10⁻⁶/K) |
| --- | --- | --- | --- |
| xx | 1.595 | 2.551 | 16.64 |
| yy | 1.323 | 2.116 | 7.93 |
| zz | 1.352 | 2.162 | 10.12 |
| yz | 0.000 | 0.000 | 0.00 |
| xz | 0.044 | 0.070 | 1.77 |
| xy | 0.000 | 0.000 | 0.00 |

The first three add up to a volume coefficient of 34.7×10⁻⁶/K, and the shears are engineering strains. The tensor's principal values are 7.9, 10.0, 16.8×10⁻⁶/K. Zero-point motion alone swells the static cell by 0.24% in volume. The heat capacity at constant pressure adds T·V·α·C·α, which is 0.0449 k per atom at 300 K.

| T (K) | γ = αBV/Cv | α along a (10⁻⁶/K) | along b | along c | α volume | Volume over the static one (%) | Cp (J/(K mol of atoms)) |
| --- | --- | --- | --- | --- | --- | --- | --- |
| 30 | 1.347 | 5.58 | 1.23 | 3.54 | 10.28 | 0.250 | 7.685 |
| 40 | 1.375 | 8.25 | 2.44 | 5.18 | 15.80 | 0.263 | 11.578 |
| 50 | 1.392 | 10.28 | 3.53 | 6.38 | 20.15 | 0.281 | 14.597 |
| 75 | 1.411 | 13.27 | 5.40 | 8.12 | 26.79 | 0.341 | 19.167 |
| 100 | 1.419 | 14.68 | 6.40 | 8.93 | 30.04 | 0.412 | 21.415 |
| 125 | 1.422 | 15.43 | 6.96 | 9.36 | 31.78 | 0.490 | 22.638 |
| 150 | 1.424 | 15.86 | 7.30 | 9.60 | 32.81 | 0.571 | 23.370 |
| 200 | 1.425 | 16.31 | 7.66 | 9.86 | 33.88 | 0.738 | 24.173 |
| 250 | 1.426 | 16.53 | 7.83 | 9.98 | 34.40 | 0.909 | 24.595 |
| 300 | 1.427 | 16.64 | 7.93 | 10.05 | 34.69 | 1.081 | 24.859 |
| 350 | 1.427 | 16.72 | 7.99 | 10.09 | 34.87 | 1.255 | 25.045 |
| 400 | 1.427 | 16.76 | 8.03 | 10.12 | 34.98 | 1.430 | 25.190 |
| 450 | 1.427 | 16.80 | 8.06 | 10.14 | 35.06 | 1.605 | 25.310 |
| 500 | 1.427 | 16.82 | 8.08 | 10.15 | 35.12 | 1.780 | 25.414 |
| 600 | 1.427 | 16.85 | 8.10 | 10.17 | 35.19 | 2.132 | 25.595 |
| 700 | 1.427 | 16.87 | 8.12 | 10.18 | 35.24 | 2.484 | 25.756 |
| 800 | 1.427 | 16.88 | 8.13 | 10.19 | 35.27 | 2.837 | 25.906 |
| 900 | 1.427 | 16.89 | 8.13 | 10.19 | 35.29 | 3.190 | 26.049 |
| 1000 | 1.427 | 16.90 | 8.14 | 10.20 | 35.30 | 3.543 | 26.189 |

Under 30 K the mesh is too coarse for the few modes that count.

#### The quasi-harmonic approximation over volume

At each of these volumes the cell's shape and the atoms were relaxed in the static potential, and the phonons were calculated again. Energies are in meV per atom, the static one being measured from the static minimum.

| Change (%) | Volume (Å³/atom) | Static energy | Static pressure (GPa) | Lowest mode (THz) | Mean (THz) | Phonons' free energy at 0 K | 300 K | 600 K | 900 K | In the fit |
| --- | --- | --- | --- | --- | --- | --- | --- | --- | --- | --- |
| −3.5 | 24.535 | 6.77 | 2.509 | 0.15 | 2.905 | 18.02 | −64.76 | −238.23 | −452.02 | yes |
| −2.0 | 24.916 | 2.16 | 1.382 | 0.15 | 2.844 | 17.64 | −66.37 | −241.40 | −456.76 | yes |
| −1.0 | 25.171 | 0.53 | 0.675 | 0.14 | 2.805 | 17.40 | −67.40 | −243.42 | −459.78 | yes |
| 0.0 | 25.425 | 0.00 | 0.000 | 0.14 | 2.766 | 17.16 | −68.45 | −245.49 | −462.88 | yes |
| 1.0 | 25.679 | 0.52 | −0.643 | 0.14 | 2.725 | 16.90 | −69.63 | −247.83 | −466.38 | yes |
| 2.0 | 25.933 | 2.02 | −1.252 | 0.14 | 2.683 | 16.65 | −70.84 | −250.21 | −469.93 | yes |
| 3.5 | 26.315 | 6.04 | −2.111 | 0.14 | 2.625 | 16.29 | −72.52 | −253.53 | −474.90 | yes |
| 5.0 | 26.696 | 12.03 | −2.911 | 0.14 | 2.569 | 15.94 | −74.17 | −256.80 | −479.79 | yes |
| 7.0 | 27.205 | 22.83 | −3.883 | 0.13 | 2.492 | 15.46 | −76.59 | −261.58 | −486.95 | yes |
| 9.5 | 27.840 | 40.44 | −4.972 | 0.13 | 2.403 | 14.90 | −79.47 | −267.27 | −495.47 | yes |

The static energy is fitted by a third-order Birch–Murnaghan curve, which gives the calculated pressures within 0.01 GPa, and the phonons' free energy by a parabola, which misses it at 300 K by at most 0.094 meV per atom. Their sum F is least at the equilibrium volume. There B = V·∂²F/∂V², α = (∂s/∂V)/B with s the entropy, and Cp = Cv + T·V·B·α².

| T (K) | Volume (Å³/atom) | B (GPa) | α volume (10⁻⁶/K) | The same to first order | Cp (J/(K mol of atoms)) |
| --- | --- | --- | --- | --- | --- |
| 0 | 25.4853 | 65.3 | 0.0 | 0.0 | 0.000 |
| 50 | 25.4952 | 65.1 | 20.0 | 20.2 | 14.659 |
| 75 | 25.5109 | 64.8 | 26.8 | 26.8 | 19.216 |
| 100 | 25.5291 | 64.5 | 30.2 | 30.0 | 21.453 |
| 125 | 25.5489 | 64.3 | 32.1 | 31.8 | 22.668 |
| 150 | 25.5695 | 64.0 | 33.3 | 32.8 | 23.395 |
| 200 | 25.6133 | 63.4 | 34.8 | 33.9 | 24.194 |
| 250 | 25.6588 | 62.8 | 35.7 | 34.4 | 24.616 |
| 300 | 25.7051 | 62.3 | 36.4 | 34.7 | 24.883 |
| 350 | 25.7522 | 61.7 | 37.0 | 34.9 | 25.076 |
| 400 | 25.8001 | 61.1 | 37.5 | 35.0 | 25.229 |
| 450 | 25.8488 | 60.5 | 38.0 | 35.1 | 25.360 |
| 500 | 25.8984 | 59.9 | 38.5 | 35.1 | 25.479 |
| 600 | 25.9992 | 58.7 | 39.5 | 35.2 | 25.697 |
| 700 | 26.1033 | 57.5 | 40.6 | 35.2 | 25.906 |
| 800 | 26.2108 | 56.3 | 41.6 | 35.3 | 26.116 |
| 900 | 26.3223 | 55.1 | 42.8 | 35.3 | 26.333 |
| 1000 | 26.4363 | 53.8 | 44.0 | 35.3 | 26.561 |

#### Error bars

The first-order calculation was repeated with a supercell of 672 atoms, a mesh of 6×6×4 and strains of ±1.0%. Its lowest mode is 0.21 THz. At 300 K the two runs give the following.

| Run | α along a (10⁻⁶/K) | along b | along c | α volume | γ = αBV/Cv | Static B (GPa) | Cp (J/(K mol of atoms)) | Entropy (J/(K mol of atoms)) |
| --- | --- | --- | --- | --- | --- | --- | --- | --- |
| Main | 16.64 | 7.93 | 10.05 | 34.69 | 1.43 | 65.76 | 24.86 | 47.42 |
| Repeated | 16.24 | 7.19 | 10.89 | 34.14 | 1.40 | 65.67 | 24.85 | 47.42 |

The fit over volume was repeated without an outer volume.

| Fit | B (GPa) | α volume (10⁻⁶/K) |
| --- | --- | --- |
| All volumes | 62.27 | 36.36 |
| Without the smallest | 62.44 | 36.51 |
| Without the largest | 62.02 | 36.53 |

The potential was tested against r²SCAN+rVV10 in a cell of 48 atoms of ordering F2-6, at rest and with every atom moved at random by about 0.06 Å along each axis, one way and then the opposite way. The part of the forces that changes sign is harmonic, and the part that keeps its sign is anharmonic.

| Part | DFT's rms force (eV/Å) | The potential's over DFT's, by least squares | Rms miss |
| --- | --- | --- | --- |
| Harmonic | 0.3464 | 1.00 | 6% |
| Anharmonic | 0.0470 | 0.93 | 25% |

DFT's energies can be held against its forces F, which give the energy's slope −Σ F·u along the displacements u.

| Point | Free energy (eV) | Slope (eV) |
| --- | --- | --- |
| At rest | −1743.8179 | −0.0015 |
| Moved one way | −1742.5956 | 2.4295 |
| Moved the opposite way | −1742.6154 | −2.4515 |

The two moved cells' energies differ by 0.020 eV. By Simpson's rule, which weighs the slopes by 4/3, 1/3 and 1/3, they should differ by −0.009 eV. So the forces probably hadn't settled.

Scaling each set of constants to match DFT gives a further row. The expansion goes as the cubic constants over the square of the harmonic ones, γ as their plain ratio, B as the harmonic ones, and the entropy as −1.5R times their logarithm.

| Value | Source | Arithmetic | Change |
| --- | --- | --- | --- |
| Volume expansion, first order (10⁻⁶/K) | supercell, mesh and strain | 34.14 − 34.69 | −0.55 |
| Volume expansion, first order (10⁻⁶/K) | the two theories | 36.36 − 34.69 | 1.67 |
| Volume expansion, first order (10⁻⁶/K) | the overall force ratio to DFT | 34.69 × (1.00²/0.93 − 1) | 2.61 |
| Volume expansion, quasi-harmonic over volume (10⁻⁶/K) | the two theories | 34.69 − 36.36 | −1.67 |
| Volume expansion, quasi-harmonic over volume (10⁻⁶/K) | the fit's range | 36.53 − 36.36 | 0.17 |
| Volume expansion, quasi-harmonic over volume (10⁻⁶/K) | the overall force ratio to DFT | 36.36 × (1.00²/0.93 − 1) | 2.74 |
| Grüneisen parameter, αBV/Cv | supercell, mesh and strain | 1.40 − 1.43 | −0.03 |
| Grüneisen parameter, αBV/Cv | the two theories | 1.67 × 0.0411, which is BV/Cv in 10⁶ K | 0.07 |
| Grüneisen parameter, αBV/Cv | the overall force ratio to DFT | 1.43 × (1.00/0.93 − 1) | 0.11 |
| Cp (J/(K mol of atoms)) | supercell, mesh and strain | 24.85 − 24.86 | −0.01 |
| Cp (J/(K mol of atoms)) | the expansion's bar | 2 × 3.15/34.69 × 0.37, which is Cp − Cv | 0.07 |
| Vibrational entropy (J/(K mol of atoms)) | supercell, mesh and strain | 47.42 − 47.42 | 0.00 |
| Vibrational entropy (J/(K mol of atoms)) | the overall force ratio to DFT | 1.5R × ln 1.00 | 0.00 |
| Static bulk modulus (GPa) | supercell, mesh and strain | 65.67 − 65.76 | −0.09 |
| Static bulk modulus (GPa) | the overall force ratio to DFT | 65.76 × (1/1.00 − 1) | 0.00 |
| Bulk modulus, quasi-harmonic over volume (GPa) | the fit's range | 62.02 − 62.27 | −0.25 |
| Bulk modulus, quasi-harmonic over volume (GPa) | the overall force ratio to DFT | 62.27 × (1/1.00 − 1) | 0.00 |

A value's bar is the root of the sum of the squares of its changes, and at least one in the last place that is printed.

### The polymorph's values

| At 300 K | Value | Error bar | The bar covers | Spread among orderings |
| --- | --- | --- | --- | --- |
| Volume expansion, first order (10⁻⁶/K) | 33.6 | ±9.5 | supercell, mesh and strain; the two theories; the overall force ratio to DFT | 0.5 |
| Volume expansion, quasi-harmonic over volume (10⁻⁶/K) | 36.6 | ±10.2 | the two theories; the fit's range; the overall force ratio to DFT | 0.1 |
| Grüneisen parameter, αBV/Cv | 1.38 | ±0.41 | supercell, mesh and strain; the two theories; the overall force ratio to DFT | 0.02 |
| Cp (J/(K mol of atoms)) | 24.83 | ±0.20 | supercell, mesh and strain; the expansion's bar | 0.01 |
| Vibrational entropy (J/(K mol of atoms)) | 47.33 | ±0.21 | supercell, mesh and strain; the overall force ratio to DFT | 0.04 |
| Static bulk modulus (GPa) | 65.8 | ±1.2 | supercell, mesh and strain; the overall force ratio to DFT | 0.0 |
| Bulk modulus, quasi-harmonic over volume (GPa) | 62.4 | ±1.1 | the fit's range; the overall force ratio to DFT | 0.1 |
| Cp (J/(g K)) | 0.151 | ±0.001 | supercell, mesh and strain; the expansion's bar | 0.000 |
| Debye temperature of the hot limit, from the mean square frequency (K) | 183 | not calculated | nothing | 0 |

The linear expansion of ordering F2-1 at 300 K, to first order and in 10⁻⁶/K, is:

| Run | Along a | Along b | Along c | Least principal value | Middle | Greatest |
| --- | --- | --- | --- | --- | --- | --- |
| Main | 14.8 | 5.7 | 13.4 | 5.7 | 12.1 | 15.5 |
| Repeated with other settings | 16.0 | 7.3 | 12.2 | 7.3 | 11.2 | 16.4 |

Each error bar is the weighted mean of the orderings' own. No bar covers anharmonicity beyond the quasi-harmonic level or the functional's error. The test against DFT enters only as overall ratios of the forces in a fixed cell, and strains nothing, so the potential's error can be far over these bars, most of all in the bulk modulus. In the tests of the potential in orderings F2-1 and F2-6, DFT's energies don't match its forces, so the forces probably hadn't settled. The force ratios there, and the bars that use them, are rough. Values above room temperature assume that the phase survives. The electrons' heat capacity is left out.

## Thermal conductivity of the lattice of polymorph F2

The phonons here are calculated in the learned interatomic potential that was used for the structure search.

Phonons carry heat in two ways. Each mode travels as a particle until it is scattered, which gives κ = Σ c·v·v·τ/V from its heat capacity c, group velocity v and lifetime τ. Where branches lie closer together than their widths, heat also passes between them like a wave. That second part, the coherence, comes from the terms of the Green–Kubo formula that join two different branches at one wave vector, each weighted by a Lorentzian of their difference in frequency with the sum of their widths. It is negligible in simple crystals, but its share grows with temperature, and it can dominate in large or soft cells. Both need the modes' widths, and so the cubic part of the energy.

Polymorph F2 is an ensemble of orderings. The values are for ordering F2-1 (C2, 48 atoms) and ordering F2-6 (C2, 48 atoms), which stand for 85% and 15% of its weight at 300 K, each for itself and for any uncalculated orderings that are assigned to it. Its values are their averages with those weights, scaled to add up to one, at every temperature, and a spread is their weighted standard deviation. Each is a periodic ordering, so disorder within a crystal isn't included.

### Ordering F2-1

The structure (48 atoms in the primitive cell) is at rest in the potential, and its harmonic constants come from a supercell of 1584 atoms.

#### How anharmonic it is

Six supercells were drawn at each temperature from the harmonic phonons' own distribution of displacements, with zero-point motion and without modes under 0.3 THz. The measure is the rms of the force that the harmonic constants miss, over the rms of the whole force. The test's supercell is smaller than the phonons', and has harmonic constants of its own. Perturbation theory is taken here to be rough where that passes 0.4.

| T (K) | All atoms | Ge | Lu | Au |
| --- | --- | --- | --- | --- |
| 100 | 0.128 | 0.135 | 0.122 | 0.156 |
| 300 | 0.217 | 0.220 | 0.206 | 0.273 |
| 600 | 0.304 | 0.337 | 0.284 | 0.364 |

#### Third-order force constants

Each atom of the primitive cell was moved by ±0.03 Å along each axis, together with each atom within 6.43 Å of it, in a supercell of 144 atoms. That took 81,936 supercells. From the force F on a third atom, Φ = −[F(+,+) − F(+,−) − F(−,+) + F(−,−)]/(4h²), where h is the step. The constants were kept for the 53,922 ordered sets of three atoms, the first in the primitive cell, that all lie within that range of one another. They should not depend on the order of the three, and averaging over the orders changed them by 2.72%. They should also sum to zero over any one atom, since moving the whole crystal costs nothing. The cut-off breaks that rule slightly, and restoring it changed them by 2.47%.

#### Widths

A mode decays into two others, or merges with one, at a rate given by the golden rule, and its width is that rate over 2π. The sum runs over a mesh of 96 wave vectors, of which 35 are distinct, with tetrahedra for the conservation of energy. Natural isotopes add a width that doesn't depend on temperature. Widths here are full widths in THz, and a lifetime is τ = 1/(2π × width). These are the optical modes at Γ. The rule fails for a mode that is wider than its frequency, and overstates the isotopes' width in a flat branch.

| Mode | THz | Width at 100 K | 300 K | 600 K | From isotopes | Lifetime at 300 K (ps) |
| --- | --- | --- | --- | --- | --- | --- |
| 4 | 1.01 | 0.0123 | 0.0398 | 0.0802 | 0.0000 | 4.00 |
| 5 | 1.25 | 0.0104 | 0.0340 | 0.0685 | 0.0000 | 4.68 |
| 6 | 1.29 | 0.0113 | 0.0370 | 0.0745 | 0.0000 | 4.31 |
| 7 | 1.35 | 0.0104 | 0.0340 | 0.0685 | 0.0000 | 4.68 |
| 8 | 1.38 | 0.0105 | 0.0344 | 0.0694 | 0.0000 | 4.63 |
| 9 | 1.41 | 0.0086 | 0.0285 | 0.0575 | 0.0000 | 5.58 |
| 10 | 1.42 | 0.0110 | 0.0360 | 0.0727 | 0.0000 | 4.42 |
| 11 | 1.46 | 0.0091 | 0.0302 | 0.0609 | 0.0000 | 5.27 |
| 12 | 1.50 | 0.0100 | 0.0329 | 0.0664 | 0.0000 | 4.84 |
| 13 | 1.51 | 0.0109 | 0.0360 | 0.0727 | 0.0000 | 4.42 |
| 14 | 1.53 | 0.0116 | 0.0381 | 0.0768 | 0.0000 | 4.18 |
| 15 | 1.55 | 0.0120 | 0.0394 | 0.0795 | 0.0000 | 4.04 |
| 16 | 1.58 | 0.0090 | 0.0296 | 0.0598 | 0.0000 | 5.38 |
| 17 | 1.61 | 0.0106 | 0.0350 | 0.0705 | 0.0000 | 4.55 |
| 18 | 1.62 | 0.0094 | 0.0311 | 0.0629 | 0.0000 | 5.11 |
| 19 | 1.64 | 0.0100 | 0.0330 | 0.0665 | 0.0000 | 4.83 |
| 20 | 1.68 | 0.0075 | 0.0249 | 0.0504 | 0.0000 | 6.39 |
| 21 | 1.72 | 0.0085 | 0.0280 | 0.0565 | 0.0000 | 5.69 |
| 22 | 1.74 | 0.0089 | 0.0294 | 0.0593 | 0.0000 | 5.42 |
| 23 | 1.75 | 0.0108 | 0.0354 | 0.0715 | 0.0000 | 4.49 |
| 24 | 1.76 | 0.0098 | 0.0319 | 0.0644 | 0.0000 | 4.98 |
| 25 | 1.79 | 0.0098 | 0.0321 | 0.0647 | 0.0000 | 4.96 |
| 26 | 1.80 | 0.0086 | 0.0285 | 0.0576 | 0.0000 | 5.58 |
| 27 | 1.81 | 0.0083 | 0.0274 | 0.0554 | 0.0000 | 5.79 |
| 28 | 1.86 | 0.0094 | 0.0311 | 0.0628 | 0.0000 | 5.12 |
| 29 | 1.86 | 0.0113 | 0.0373 | 0.0752 | 0.0000 | 4.27 |
| 30 | 1.87 | 0.0098 | 0.0322 | 0.0651 | 0.0000 | 4.93 |
| 31 | 1.89 | 0.0085 | 0.0284 | 0.0575 | 0.0000 | 5.59 |
| 32 | 1.89 | 0.0106 | 0.0355 | 0.0717 | 0.0001 | 4.48 |
| 33 | 1.90 | 0.0084 | 0.0279 | 0.0563 | 0.0000 | 5.71 |
| 34 | 1.94 | 0.0088 | 0.0291 | 0.0588 | 0.0000 | 5.47 |
| 35 | 1.95 | 0.0093 | 0.0310 | 0.0626 | 0.0000 | 5.14 |
| 36 | 1.96 | 0.0087 | 0.0291 | 0.0587 | 0.0000 | 5.47 |
| 37 | 1.97 | 0.0096 | 0.0320 | 0.0647 | 0.0000 | 4.97 |
| 38 | 2.02 | 0.0092 | 0.0301 | 0.0608 | 0.0000 | 5.28 |
| 39 | 2.03 | 0.0087 | 0.0286 | 0.0577 | 0.0000 | 5.57 |
| 40 | 2.07 | 0.0112 | 0.0377 | 0.0763 | 0.0000 | 4.22 |
| 41 | 2.11 | 0.0103 | 0.0338 | 0.0683 | 0.0000 | 4.70 |
| 42 | 2.13 | 0.0097 | 0.0314 | 0.0633 | 0.0000 | 5.06 |
| 43 | 2.16 | 0.0089 | 0.0291 | 0.0587 | 0.0000 | 5.46 |
| 44 | 2.17 | 0.0083 | 0.0268 | 0.0540 | 0.0000 | 5.94 |
| 45 | 2.19 | 0.0081 | 0.0266 | 0.0537 | 0.0000 | 5.99 |
| 46 | 2.20 | 0.0068 | 0.0222 | 0.0448 | 0.0000 | 7.16 |
| 47 | 2.22 | 0.0113 | 0.0361 | 0.0727 | 0.0000 | 4.40 |
| 48 | 2.24 | 0.0092 | 0.0304 | 0.0614 | 0.0000 | 5.23 |
| 49 | 2.26 | 0.0080 | 0.0257 | 0.0518 | 0.0000 | 6.19 |
| 50 | 2.28 | 0.0094 | 0.0303 | 0.0610 | 0.0000 | 5.25 |
| 51 | 2.29 | 0.0079 | 0.0253 | 0.0511 | 0.0000 | 6.27 |
| 52 | 2.33 | 0.0079 | 0.0253 | 0.0510 | 0.0000 | 6.28 |
| 53 | 2.34 | 0.0109 | 0.0353 | 0.0712 | 0.0000 | 4.50 |
| 54 | 2.39 | 0.0108 | 0.0348 | 0.0702 | 0.0000 | 4.57 |
| 55 | 2.39 | 0.0096 | 0.0315 | 0.0636 | 0.0000 | 5.04 |
| 56 | 2.41 | 0.0095 | 0.0306 | 0.0617 | 0.0000 | 5.20 |
| 57 | 2.42 | 0.0063 | 0.0201 | 0.0405 | 0.0000 | 7.92 |
| 58 | 2.44 | 0.0094 | 0.0304 | 0.0613 | 0.0000 | 5.23 |
| 59 | 2.48 | 0.0083 | 0.0267 | 0.0537 | 0.0000 | 5.96 |
| 60 | 2.48 | 0.0096 | 0.0310 | 0.0625 | 0.0000 | 5.13 |
| 61 | 2.50 | 0.0082 | 0.0262 | 0.0528 | 0.0000 | 6.07 |
| 62 | 2.51 | 0.0092 | 0.0296 | 0.0597 | 0.0000 | 5.37 |
| 63 | 2.55 | 0.0091 | 0.0292 | 0.0588 | 0.0000 | 5.44 |
| 64 | 2.57 | 0.0074 | 0.0236 | 0.0474 | 0.0000 | 6.75 |
| 65 | 2.58 | 0.0087 | 0.0276 | 0.0555 | 0.0000 | 5.77 |
| 66 | 2.61 | 0.0092 | 0.0288 | 0.0578 | 0.0000 | 5.52 |
| 67 | 2.62 | 0.0099 | 0.0316 | 0.0637 | 0.0000 | 5.03 |
| 68 | 2.62 | 0.0086 | 0.0276 | 0.0556 | 0.0000 | 5.76 |
| 69 | 2.64 | 0.0099 | 0.0315 | 0.0633 | 0.0000 | 5.05 |
| 70 | 2.66 | 0.0077 | 0.0236 | 0.0474 | 0.0000 | 6.73 |
| 71 | 2.67 | 0.0100 | 0.0314 | 0.0632 | 0.0000 | 5.06 |
| 72 | 2.70 | 0.0090 | 0.0277 | 0.0555 | 0.0000 | 5.75 |
| 73 | 2.70 | 0.0093 | 0.0292 | 0.0586 | 0.0000 | 5.46 |
| 74 | 2.73 | 0.0118 | 0.0367 | 0.0737 | 0.0000 | 4.33 |
| 75 | 2.73 | 0.0121 | 0.0375 | 0.0753 | 0.0000 | 4.24 |
| 76 | 2.76 | 0.0076 | 0.0241 | 0.0486 | 0.0000 | 6.59 |
| 77 | 2.76 | 0.0109 | 0.0335 | 0.0671 | 0.0000 | 4.75 |
| 78 | 2.78 | 0.0090 | 0.0276 | 0.0553 | 0.0000 | 5.76 |
| 79 | 2.79 | 0.0115 | 0.0353 | 0.0708 | 0.0000 | 4.51 |
| 80 | 2.82 | 0.0148 | 0.0464 | 0.0931 | 0.0000 | 3.43 |
| 81 | 2.83 | 0.0103 | 0.0311 | 0.0623 | 0.0000 | 5.11 |
| 82 | 2.86 | 0.0131 | 0.0403 | 0.0808 | 0.0000 | 3.95 |
| 83 | 2.88 | 0.0095 | 0.0287 | 0.0574 | 0.0000 | 5.54 |
| 84 | 2.92 | 0.0138 | 0.0415 | 0.0831 | 0.0000 | 3.83 |
| 85 | 2.92 | 0.0091 | 0.0277 | 0.0554 | 0.0001 | 5.74 |
| 86 | 2.95 | 0.0122 | 0.0365 | 0.0730 | 0.0000 | 4.36 |
| 87 | 2.95 | 0.0124 | 0.0378 | 0.0757 | 0.0000 | 4.21 |
| 88 | 2.96 | 0.0139 | 0.0418 | 0.0837 | 0.0000 | 3.80 |
| 89 | 2.97 | 0.0088 | 0.0263 | 0.0526 | 0.0000 | 6.05 |
| 90 | 3.02 | 0.0115 | 0.0345 | 0.0690 | 0.0000 | 4.61 |
| 91 | 3.03 | 0.0122 | 0.0362 | 0.0723 | 0.0000 | 4.40 |
| 92 | 3.04 | 0.0124 | 0.0370 | 0.0740 | 0.0000 | 4.30 |
| 93 | 3.05 | 0.0132 | 0.0392 | 0.0784 | 0.0000 | 4.06 |
| 94 | 3.08 | 0.0123 | 0.0369 | 0.0738 | 0.0001 | 4.31 |
| 95 | 3.08 | 0.0105 | 0.0311 | 0.0621 | 0.0000 | 5.11 |
| 96 | 3.11 | 0.0137 | 0.0409 | 0.0818 | 0.0000 | 3.89 |
| 97 | 3.13 | 0.0118 | 0.0352 | 0.0704 | 0.0000 | 4.51 |
| 98 | 3.16 | 0.0102 | 0.0300 | 0.0600 | 0.0000 | 5.29 |
| 99 | 3.17 | 0.0144 | 0.0423 | 0.0845 | 0.0000 | 3.76 |
| 100 | 3.19 | 0.0161 | 0.0479 | 0.0957 | 0.0000 | 3.32 |
| 101 | 3.21 | 0.0156 | 0.0461 | 0.0920 | 0.0000 | 3.45 |
| 102 | 3.23 | 0.0143 | 0.0422 | 0.0843 | 0.0000 | 3.77 |
| 103 | 3.25 | 0.0174 | 0.0511 | 0.1020 | 0.0000 | 3.11 |
| 104 | 3.25 | 0.0121 | 0.0355 | 0.0709 | 0.0000 | 4.48 |
| 105 | 3.27 | 0.0233 | 0.0677 | 0.1351 | 0.0000 | 2.35 |
| 106 | 3.31 | 0.0171 | 0.0499 | 0.0995 | 0.0000 | 3.19 |
| 107 | 3.31 | 0.0205 | 0.0595 | 0.1187 | 0.0000 | 2.67 |
| 108 | 3.33 | 0.0152 | 0.0444 | 0.0885 | 0.0000 | 3.58 |
| 109 | 3.35 | 0.0217 | 0.0630 | 0.1255 | 0.0000 | 2.53 |
| 110 | 3.36 | 0.0167 | 0.0486 | 0.0969 | 0.0000 | 3.27 |
| 111 | 3.38 | 0.0225 | 0.0653 | 0.1303 | 0.0000 | 2.43 |
| 112 | 3.43 | 0.0178 | 0.0515 | 0.1026 | 0.0000 | 3.09 |
| 113 | 3.44 | 0.0194 | 0.0559 | 0.1113 | 0.0000 | 2.85 |
| 114 | 3.45 | 0.0214 | 0.0619 | 0.1234 | 0.0000 | 2.57 |
| 115 | 3.48 | 0.0177 | 0.0510 | 0.1015 | 0.0000 | 3.12 |
| 116 | 3.50 | 0.0256 | 0.0735 | 0.1464 | 0.0000 | 2.17 |
| 117 | 3.52 | 0.0227 | 0.0652 | 0.1299 | 0.0000 | 2.44 |
| 118 | 3.54 | 0.0216 | 0.0625 | 0.1245 | 0.0000 | 2.55 |
| 119 | 3.59 | 0.0229 | 0.0658 | 0.1311 | 0.0001 | 2.42 |
| 120 | 3.61 | 0.0248 | 0.0713 | 0.1420 | 0.0000 | 2.23 |
| 121 | 3.62 | 0.0253 | 0.0729 | 0.1452 | 0.0001 | 2.18 |
| 122 | 3.64 | 0.0244 | 0.0697 | 0.1388 | 0.0000 | 2.28 |
| 123 | 3.67 | 0.0296 | 0.0849 | 0.1690 | 0.0000 | 1.87 |
| 124 | 3.71 | 0.0269 | 0.0771 | 0.1536 | 0.0000 | 2.06 |
| 125 | 3.75 | 0.0242 | 0.0690 | 0.1374 | 0.0000 | 2.31 |
| 126 | 3.80 | 0.0320 | 0.0910 | 0.1810 | 0.0000 | 1.75 |
| 127 | 4.36 | 0.0433 | 0.1217 | 0.2418 | 0.1500 | 0.586 |
| 128 | 4.38 | 0.0412 | 0.1155 | 0.2295 | 0.0000 | 1.38 |
| 129 | 4.40 | 0.0365 | 0.1021 | 0.2027 | 0.1732 | 0.578 |
| 130 | 4.41 | 0.0338 | 0.0945 | 0.1877 | 0.2494 | 0.463 |
| 131 | 4.45 | 0.0420 | 0.1180 | 0.2344 | 0.0325 | 1.06 |
| 132 | 4.49 | 0.0414 | 0.1156 | 0.2296 | 0.0641 | 0.886 |
| 133 | 4.50 | 0.0349 | 0.0981 | 0.1949 | 0.3453 | 0.359 |
| 134 | 4.50 | 0.0373 | 0.1044 | 0.2074 | 0.1473 | 0.632 |
| 135 | 4.54 | 0.0422 | 0.1179 | 0.2340 | 0.3025 | 0.379 |
| 136 | 4.56 | 0.0357 | 0.1000 | 0.1987 | the rule fails | none |
| 137 | 4.72 | 0.0466 | 0.1287 | 0.2552 | 0.1036 | 0.685 |
| 138 | 4.73 | 0.0448 | 0.1236 | 0.2451 | the rule fails | none |
| 139 | 4.97 | 0.0243 | 0.0665 | 0.1319 | 0.4650 | 0.299 |
| 140 | 5.00 | 0.0228 | 0.0626 | 0.1241 | 0.1345 | 0.807 |
| 141 | 5.26 | 0.0214 | 0.0588 | 0.1164 | the rule fails | none |
| 142 | 5.26 | 0.0218 | 0.0596 | 0.1181 | the rule fails | none |
| 143 | 5.35 | 0.0237 | 0.0650 | 0.1288 | the rule fails | none |
| 144 | 5.41 | 0.0218 | 0.0596 | 0.1181 | the rule fails | none |

Over the whole mesh at 300 K, with the branches numbered by frequency and the means weighted by heat capacity:

| Branch | Mean THz | Heat capacity (kJ/(m³ K)) | Mean speed (km/s) | Mean width (THz) | Particle conductivity (mW/(m K)) |
| --- | --- | --- | --- | --- | --- |
| 1 | 0.71 | 11.2 | 1.278 | 0.0141 | 119.0 |
| 2 | 0.78 | 11.2 | 1.254 | 0.0158 | 117.1 |
| 3 | 0.96 | 11.2 | 1.070 | 0.0216 | 121.5 |
| 4 | 1.06 | 11.3 | 0.665 | 0.0267 | 14.3 |
| 5 | 1.13 | 11.3 | 0.572 | 0.0274 | 10.1 |
| 6 | 1.19 | 11.3 | 0.502 | 0.0288 | 7.1 |
| 7 | 1.25 | 11.3 | 0.570 | 0.0287 | 13.3 |
| 8 | 1.29 | 11.3 | 0.498 | 0.0302 | 6.4 |
| 9 | 1.33 | 11.3 | 0.417 | 0.0310 | 5.2 |
| 10 | 1.37 | 11.3 | 0.337 | 0.0326 | 2.7 |
| 11 | 1.41 | 11.3 | 0.345 | 0.0330 | 3.3 |
| 12 | 1.45 | 11.3 | 0.303 | 0.0331 | 2.8 |
| 13 | 1.49 | 11.3 | 0.350 | 0.0322 | 4.0 |
| 14 | 1.51 | 11.3 | 0.319 | 0.0320 | 3.0 |
| 15 | 1.55 | 11.3 | 0.251 | 0.0344 | 1.5 |
| 16 | 1.57 | 11.3 | 0.208 | 0.0336 | 1.2 |
| 17 | 1.60 | 11.3 | 0.199 | 0.0332 | 1.0 |
| 18 | 1.63 | 11.3 | 0.203 | 0.0318 | 1.4 |
| 19 | 1.65 | 11.3 | 0.196 | 0.0317 | 1.0 |
| 20 | 1.68 | 11.3 | 0.190 | 0.0316 | 1.0 |
| 21 | 1.70 | 11.3 | 0.174 | 0.0315 | 0.7 |
| 22 | 1.72 | 11.3 | 0.203 | 0.0313 | 1.2 |
| 23 | 1.74 | 11.3 | 0.180 | 0.0307 | 0.8 |
| 24 | 1.76 | 11.3 | 0.205 | 0.0307 | 1.1 |
| 25 | 1.78 | 11.3 | 0.191 | 0.0311 | 0.9 |
| 26 | 1.80 | 11.3 | 0.178 | 0.0313 | 0.9 |
| 27 | 1.82 | 11.3 | 0.180 | 0.0313 | 0.8 |
| 28 | 1.84 | 11.3 | 0.162 | 0.0314 | 0.6 |
| 29 | 1.87 | 11.3 | 0.180 | 0.0318 | 0.8 |
| 30 | 1.88 | 11.3 | 0.169 | 0.0307 | 0.8 |
| 31 | 1.90 | 11.2 | 0.165 | 0.0303 | 0.7 |
| 32 | 1.92 | 11.2 | 0.191 | 0.0308 | 0.9 |
| 33 | 1.94 | 11.2 | 0.178 | 0.0298 | 1.0 |
| 34 | 1.96 | 11.2 | 0.170 | 0.0296 | 0.8 |
| 35 | 1.98 | 11.2 | 0.157 | 0.0297 | 0.7 |
| 36 | 1.99 | 11.2 | 0.172 | 0.0291 | 0.8 |
| 37 | 2.01 | 11.2 | 0.163 | 0.0295 | 0.7 |
| 38 | 2.03 | 11.2 | 0.164 | 0.0291 | 0.8 |
| 39 | 2.05 | 11.2 | 0.151 | 0.0292 | 0.6 |
| 40 | 2.07 | 11.2 | 0.179 | 0.0294 | 0.9 |
| 41 | 2.09 | 11.2 | 0.195 | 0.0279 | 1.0 |
| 42 | 2.11 | 11.2 | 0.178 | 0.0282 | 0.9 |
| 43 | 2.12 | 11.2 | 0.171 | 0.0278 | 0.8 |
| 44 | 2.14 | 11.2 | 0.190 | 0.0270 | 1.4 |
| 45 | 2.16 | 11.2 | 0.167 | 0.0265 | 0.8 |
| 46 | 2.19 | 11.2 | 0.200 | 0.0266 | 1.2 |
| 47 | 2.21 | 11.2 | 0.196 | 0.0261 | 1.3 |
| 48 | 2.23 | 11.2 | 0.157 | 0.0265 | 0.7 |
| 49 | 2.26 | 11.2 | 0.183 | 0.0268 | 1.0 |
| 50 | 2.28 | 11.2 | 0.141 | 0.0274 | 0.7 |
| 51 | 2.30 | 11.2 | 0.185 | 0.0270 | 0.9 |
| 52 | 2.32 | 11.2 | 0.230 | 0.0276 | 1.6 |
| 53 | 2.34 | 11.2 | 0.198 | 0.0270 | 1.3 |
| 54 | 2.36 | 11.2 | 0.173 | 0.0274 | 0.9 |
| 55 | 2.39 | 11.2 | 0.204 | 0.0271 | 1.2 |
| 56 | 2.40 | 11.2 | 0.181 | 0.0282 | 0.8 |
| 57 | 2.42 | 11.2 | 0.183 | 0.0284 | 1.0 |
| 58 | 2.44 | 11.2 | 0.172 | 0.0286 | 0.8 |
| 59 | 2.46 | 11.2 | 0.131 | 0.0281 | 0.5 |
| 60 | 2.47 | 11.2 | 0.168 | 0.0284 | 0.9 |
| 61 | 2.49 | 11.2 | 0.151 | 0.0288 | 0.6 |
| 62 | 2.51 | 11.2 | 0.156 | 0.0288 | 0.7 |
| 63 | 2.53 | 11.2 | 0.149 | 0.0286 | 0.6 |
| 64 | 2.55 | 11.2 | 0.191 | 0.0286 | 1.0 |
| 65 | 2.56 | 11.2 | 0.152 | 0.0288 | 0.6 |
| 66 | 2.58 | 11.2 | 0.179 | 0.0287 | 0.8 |
| 67 | 2.60 | 11.2 | 0.150 | 0.0292 | 0.7 |
| 68 | 2.61 | 11.2 | 0.156 | 0.0285 | 0.7 |
| 69 | 2.63 | 11.2 | 0.157 | 0.0283 | 0.6 |
| 70 | 2.65 | 11.2 | 0.175 | 0.0285 | 0.9 |
| 71 | 2.67 | 11.2 | 0.193 | 0.0289 | 0.9 |
| 72 | 2.68 | 11.2 | 0.165 | 0.0287 | 0.7 |
| 73 | 2.70 | 11.2 | 0.147 | 0.0288 | 0.6 |
| 74 | 2.72 | 11.2 | 0.180 | 0.0297 | 0.8 |
| 75 | 2.74 | 11.2 | 0.174 | 0.0301 | 0.7 |
| 76 | 2.76 | 11.2 | 0.139 | 0.0307 | 0.5 |
| 77 | 2.78 | 11.2 | 0.147 | 0.0298 | 0.6 |
| 78 | 2.80 | 11.1 | 0.165 | 0.0305 | 0.7 |
| 79 | 2.82 | 11.1 | 0.135 | 0.0308 | 0.4 |
| 80 | 2.83 | 11.1 | 0.135 | 0.0319 | 0.4 |
| 81 | 2.85 | 11.1 | 0.165 | 0.0322 | 0.7 |
| 82 | 2.87 | 11.1 | 0.154 | 0.0325 | 0.6 |
| 83 | 2.88 | 11.1 | 0.126 | 0.0330 | 0.4 |
| 84 | 2.90 | 11.1 | 0.132 | 0.0336 | 0.4 |
| 85 | 2.91 | 11.1 | 0.131 | 0.0338 | 0.4 |
| 86 | 2.93 | 11.1 | 0.116 | 0.0350 | 0.3 |
| 87 | 2.95 | 11.1 | 0.147 | 0.0353 | 0.6 |
| 88 | 2.96 | 11.1 | 0.120 | 0.0358 | 0.3 |
| 89 | 2.98 | 11.1 | 0.135 | 0.0358 | 0.4 |
| 90 | 3.00 | 11.1 | 0.113 | 0.0370 | 0.3 |
| 91 | 3.02 | 11.1 | 0.164 | 0.0378 | 0.6 |
| 92 | 3.04 | 11.1 | 0.136 | 0.0378 | 0.4 |
| 93 | 3.06 | 11.1 | 0.118 | 0.0377 | 0.3 |
| 94 | 3.08 | 11.1 | 0.141 | 0.0389 | 0.4 |
| 95 | 3.10 | 11.1 | 0.120 | 0.0398 | 0.3 |
| 96 | 3.12 | 11.1 | 0.127 | 0.0409 | 0.3 |
| 97 | 3.13 | 11.1 | 0.155 | 0.0411 | 0.4 |
| 98 | 3.15 | 11.1 | 0.132 | 0.0431 | 0.3 |
| 99 | 3.17 | 11.1 | 0.111 | 0.0439 | 0.2 |
| 100 | 3.19 | 11.1 | 0.099 | 0.0453 | 0.2 |
| 101 | 3.21 | 11.1 | 0.117 | 0.0454 | 0.2 |
| 102 | 3.22 | 11.1 | 0.101 | 0.0473 | 0.2 |
| 103 | 3.24 | 11.1 | 0.102 | 0.0479 | 0.2 |
| 104 | 3.26 | 11.1 | 0.123 | 0.0482 | 0.2 |
| 105 | 3.28 | 11.1 | 0.113 | 0.0512 | 0.2 |
| 106 | 3.30 | 11.1 | 0.114 | 0.0529 | 0.2 |
| 107 | 3.32 | 11.1 | 0.128 | 0.0545 | 0.2 |
| 108 | 3.34 | 11.1 | 0.113 | 0.0538 | 0.2 |
| 109 | 3.35 | 11.1 | 0.089 | 0.0551 | 0.1 |
| 110 | 3.37 | 11.1 | 0.113 | 0.0573 | 0.2 |
| 111 | 3.39 | 11.1 | 0.109 | 0.0583 | 0.1 |
| 112 | 3.41 | 11.1 | 0.120 | 0.0568 | 0.2 |
| 113 | 3.44 | 11.1 | 0.109 | 0.0584 | 0.2 |
| 114 | 3.45 | 11.1 | 0.079 | 0.0591 | 0.1 |
| 115 | 3.48 | 11.0 | 0.104 | 0.0597 | 0.1 |
| 116 | 3.51 | 11.0 | 0.088 | 0.0642 | 0.1 |
| 117 | 3.53 | 11.0 | 0.074 | 0.0655 | 0.1 |
| 118 | 3.55 | 11.0 | 0.099 | 0.0670 | 0.1 |
| 119 | 3.58 | 11.0 | 0.074 | 0.0704 | 0.1 |
| 120 | 3.59 | 11.0 | 0.084 | 0.0698 | 0.1 |
| 121 | 3.62 | 11.0 | 0.099 | 0.0696 | 0.1 |
| 122 | 3.64 | 11.0 | 0.091 | 0.0717 | 0.1 |
| 123 | 3.69 | 11.0 | 0.143 | 0.0759 | 0.2 |
| 124 | 3.72 | 11.0 | 0.114 | 0.0812 | 0.1 |
| 125 | 3.78 | 11.0 | 0.116 | 0.0664 | 0.1 |
| 126 | 3.82 | 11.0 | 0.060 | 0.0833 | 0.0 |
| 127 | 4.36 | 10.9 | 0.050 | 0.2853 | 0.0 |
| 128 | 4.37 | 10.9 | 0.047 | 0.2987 | 0.0 |
| 129 | 4.40 | 10.9 | 0.032 | 0.2819 | 0.0 |
| 130 | 4.41 | 10.9 | 0.030 | 0.3199 | 0.0 |
| 131 | 4.46 | 10.9 | 0.034 | 0.3487 | 0.0 |
| 132 | 4.48 | 10.9 | 0.041 | 0.2383 | 0.0 |
| 133 | 4.50 | 10.9 | 0.026 | 0.3638 | 0.0 |
| 134 | 4.52 | 10.9 | 0.077 | 0.1988 | 0.0 |
| 135 | 4.54 | 10.9 | 0.043 | 0.3485 | 0.0 |
| 136 | 4.56 | 10.8 | 0.015 | the rule fails | 0.0 |
| 137 | 4.72 | 10.8 | 0.023 | 0.8942 | 0.0 |
| 138 | 4.73 | 10.8 | 0.025 | the rule fails | 0.0 |
| 139 | 4.97 | 10.8 | 0.044 | 0.3618 | 0.0 |
| 140 | 5.00 | 10.8 | 0.033 | 0.4482 | 0.0 |
| 141 | 5.26 | 10.7 | 0.007 | the rule fails | 0.0 |
| 142 | 5.26 | 10.7 | 0.006 | the rule fails | 0.0 |
| 143 | 5.36 | 10.7 | 0.031 | the rule fails | 0.0 |
| 144 | 5.42 | 10.7 | 0.030 | the rule fails | 0.0 |

The heat capacity comes to 1.60 MJ/(m³ K), and the last column to 0.498 W/(m K). The mean mode moves at 0.18 km/s and has a width of 0.14 THz, against a mean spacing between branches of 5.43/144 = 0.038 THz. Weighted by the particle conductivity, the median speed is 1.64 km/s, the median lifetime 14 ps and the median mean free path 25 nm.

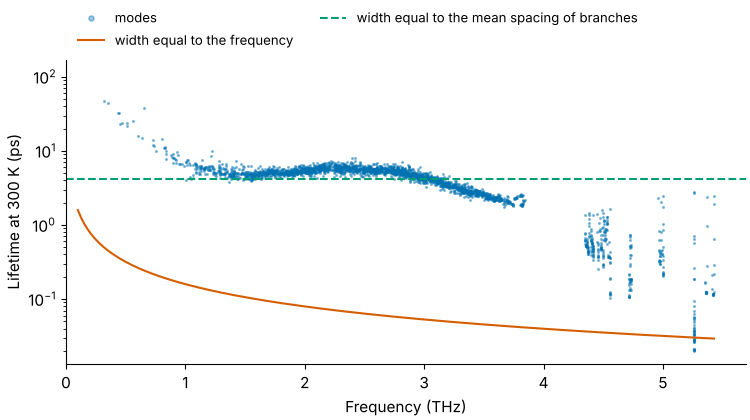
The lifetimes at 300 K of 2,500 modes of ordering F2-1, picked at random from the mesh's distinct wave vectors. Modes below the dashed line overlap their neighbours, as do some above it where branches crowd. Below the solid line a mode would hardly oscillate, and 14 of those drawn lie there. The short lifetimes in flat branches from 4.6 THz up are probably artefacts of the rule for isotopes, which fails there.

#### The conductivity

Conductivities are in W/(m K). x, y and z are the Cartesian axes in which the conventional cell's unit vectors are a = (1.000, 0.000, 0.005), b = (0.000, 1.000, 0.000), c = (−0.208, 0.000, 0.978).

| T (K) | xx | yy | zz | yz | xz | xy | Mean as particles | Mean between branches | Mean in total | Width ÷ frequency, capped at 100%, mean by heat capacity |
| --- | --- | --- | --- | --- | --- | --- | --- | --- | --- | --- |
| 50 | 3.735 | 4.284 | 4.057 | 0.000 | 0.153 | 0.000 | 3.932 | 0.093 | 4.025 | 0.2% |
| 100 | 1.658 | 1.872 | 1.812 | 0.000 | 0.051 | 0.000 | 1.598 | 0.182 | 1.780 | 0.5% |
| 150 | 1.166 | 1.295 | 1.276 | 0.000 | 0.027 | 0.000 | 1.022 | 0.224 | 1.245 | 0.8% |
| 200 | 0.941 | 1.033 | 1.030 | 0.000 | 0.016 | 0.000 | 0.755 | 0.247 | 1.001 | 1.1% |
| 300 | 0.724 | 0.783 | 0.793 | 0.000 | 0.005 | 0.000 | 0.498 | 0.269 | 0.767 | 1.6% |
| 400 | 0.616 | 0.660 | 0.674 | 0.000 | 0.000 | 0.000 | 0.372 | 0.278 | 0.650 | 2.1% |
| 500 | 0.549 | 0.585 | 0.601 | 0.000 | −0.002 | 0.000 | 0.297 | 0.281 | 0.578 | 2.7% |
| 600 | 0.504 | 0.534 | 0.551 | 0.000 | −0.004 | 0.000 | 0.247 | 0.282 | 0.530 | 3.2% |
| 750 | 0.456 | 0.481 | 0.499 | 0.000 | −0.006 | 0.000 | 0.198 | 0.281 | 0.479 | 4.0% |
| 900 | 0.423 | 0.445 | 0.462 | 0.000 | −0.007 | 0.000 | 0.165 | 0.279 | 0.443 | 4.8% |

At 300 K the principal values are 0.724, 0.783 and 0.793, and the terms between branches give 35% of the mean. From 300 to 600 K the mean goes as T to the power −0.53, where particles with a classical heat capacity would give −1. The value at 50 K hangs on few modes, and is the least sure.

With the heat capacity C, the mean conductivity gives the diffusivity κ/C, which sets how fast a change of temperature spreads, and the effusivity √(κC), which sets how much heat a surface takes up.

| T (K) | κ (W/(m K)) | C (MJ/(m³ K)) | Diffusivity (mm²/s) | Effusivity (W √s/(m² K)) |
| --- | --- | --- | --- | --- |
| 100 | 1.78 | 1.39 | 1.28 | 1580 |
| 300 | 0.767 | 1.60 | 0.478 | 1110 |
| 600 | 0.530 | 1.62 | 0.326 | 930 |

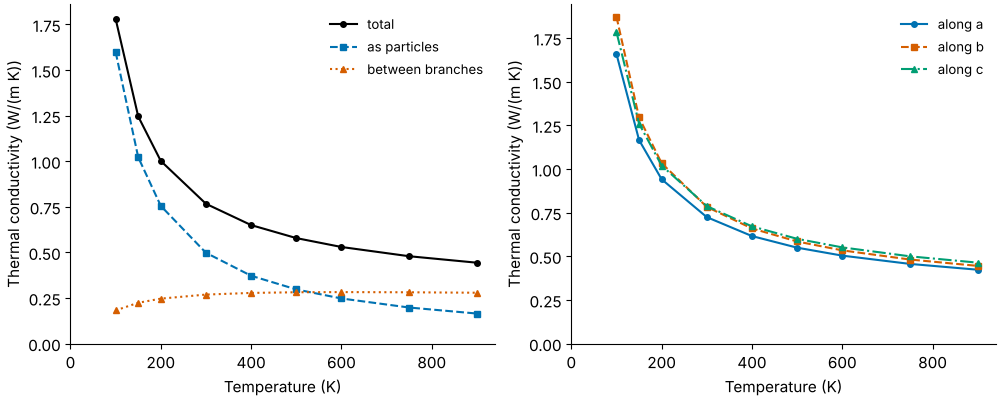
The lattice's thermal conductivity of ordering F2-1, from the first run (on a mesh, with Lorentzian lines), as the mean over directions with its two parts (left), and in total along the conventional cell's axes (right).

#### Which phonons carry it

| Frequency (THz) | Particle conductivity at 300 K (mW/(m K)) |
| --- | --- |
| 0.00 to 0.27 | 0.0 |
| 0.27 to 0.54 | 104.9 |
| 0.54 to 0.81 | 169.5 |
| 0.81 to 1.09 | 95.8 |
| 1.09 to 1.36 | 43.4 |
| 1.36 to 1.63 | 20.5 |
| 1.63 to 1.90 | 11.7 |
| 1.90 to 2.17 | 12.2 |
| 2.17 to 2.44 | 13.3 |
| 2.44 to 2.71 | 11.1 |
| 2.71 to 2.99 | 8.0 |
| 2.99 to 3.26 | 4.4 |
| 3.26 to 3.53 | 2.1 |
| 3.53 to 3.80 | 0.9 |
| 3.80 to 4.07 | 0.1 |
| 4.07 to 4.34 | 0.0 |
| 4.34 to 4.61 | 0.1 |
| 4.61 to 4.89 | 0.0 |
| 4.89 to 5.16 | 0.0 |
| 5.16 to 5.43 | 0.0 |

| Mean free path up to (nm) | Share of the particle conductivity |
| --- | --- |
| 0.48 | 0.8% |
| 0.96 | 3.8% |
| 1.9 | 11.3% |
| 3.9 | 19.1% |
| 7.7 | 27.2% |
| 15 | 35.8% |
| 31 | 56.9% |
| 62 | 76.1% |

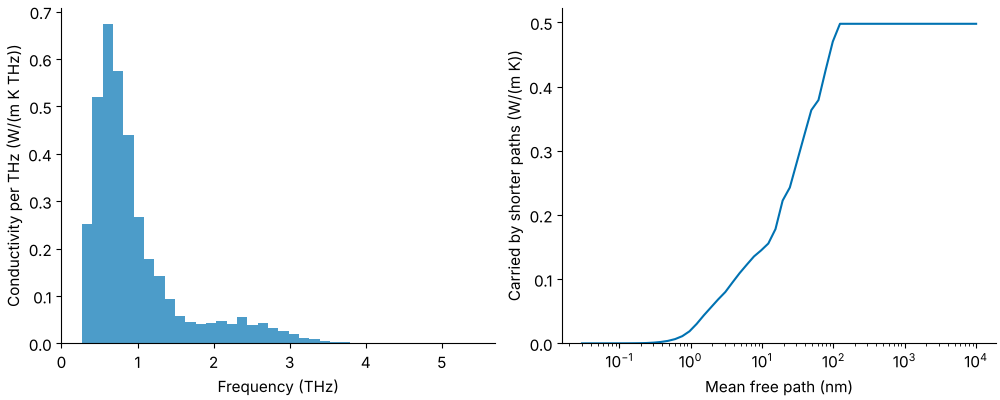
Which phonons of ordering F2-1 carry the particle part of the conductivity at 300 K, by frequency (left) and accumulated over mean free path (right). Half of it comes from under 0.8 THz, and half from paths shorter than 25 nm.

Walls a distance L apart add a rate of about v/L to each mode. This is the mean conductivity with them, taking the terms between branches as unchanged, beside that of an isotopically pure crystal.

| T (K) | Large crystal | L = 10 nm | L = 30 nm | L = 100 nm | L = 1,000 nm | No isotopes |
| --- | --- | --- | --- | --- | --- | --- |
| 100 | 1.78 | 0.518 | 0.758 | 1.09 | 1.62 | 1.78 |
| 300 | 0.767 | 0.460 | 0.555 | 0.656 | 0.750 | 0.767 |
| 600 | 0.530 | 0.407 | 0.455 | 0.497 | 0.525 | 0.530 |

#### Convergence

At 300 K, as means over directions in W/(m K):

| Run | Wave vectors | Range of the constants (Å) | As particles | Between branches | Total |
| --- | --- | --- | --- | --- | --- |
| Main | 96 | 6.43 | 0.498 | 0.269 | 0.767 |
| Coarser mesh | 36 | 6.43 | 0.451 | 0.256 | 0.707 |
| Coarser mesh and shorter range | 36 | 5.27 | 0.482 | 0.254 | 0.736 |

The bar below also uses the test against r²SCAN+rVV10 that was made for the thermal expansion, in which the potential's harmonic forces were 0.98 times DFT's, and its anharmonic ones 0.74 times.

The runs' differences give an error bar on the mean at 300 K. Where the finer mesh gives more, what a mesh misses is taken to go as its spacing. The particle part goes as the harmonic constants to the power 3.5, over the square of the cubic ones, and the coherence roughly as the root of the harmonic ones. Scaling each set to match DFT's forces gives the last two rows.

| Source | Arithmetic | Change (W/(m K)) |
| --- | --- | --- |
| Mesh, carried on to an endless one | (0.767 − 0.707)/(∛(96/36) − 1) | 0.155 |
| Range of the constants | 0.736 − 0.707 | 0.029 |
| The potential against DFT, in the particle part | 0.498 × (0.74²/0.98^3.5 − 1) | −0.205 |
| The potential against DFT, in the coherence | 0.269 × (1/√0.98 − 1) | 0.003 |

The root of the sum of their squares is 0.259 W/(m K).

A finite mesh misses the longest sound waves, and relaxation times treat collisions that keep the crystal momentum as if they resisted the flow. Both tend to make the value too low, and leaving out four-phonon scattering and defects makes it too high.

### Ordering F2-6

The structure (48 atoms in the primitive cell) is at rest in the potential, and its harmonic constants come from a supercell of 1584 atoms.

#### How anharmonic it is

Six supercells were drawn at each temperature from the harmonic phonons' own distribution of displacements, with zero-point motion and without modes under 0.3 THz. The measure is the rms of the force that the harmonic constants miss, over the rms of the whole force. The test's supercell is smaller than the phonons', and has harmonic constants of its own. Perturbation theory is taken here to be rough where that passes 0.4.

| T (K) | All atoms | Ge | Lu | Au |
| --- | --- | --- | --- | --- |
| 100 | 0.132 | 0.137 | 0.125 | 0.168 |
| 300 | 0.218 | 0.236 | 0.206 | 0.263 |
| 600 | 0.302 | 0.340 | 0.284 | 0.351 |

#### Third-order force constants

Each atom of the primitive cell was moved by ±0.03 Å along each axis, together with each atom within 6.54 Å of it, in a supercell of 144 atoms. That took 87,120 supercells. From the force F on a third atom, Φ = −[F(+,+) − F(+,−) − F(−,+) + F(−,−)]/(4h²), where h is the step. The constants were kept for the 62,238 ordered sets of three atoms, the first in the primitive cell, that all lie within that range of one another. They should not depend on the order of the three, and averaging over the orders changed them by 6.99%. They should also sum to zero over any one atom, since moving the whole crystal costs nothing. The cut-off breaks that rule slightly, and restoring it changed them by 3.05%.

#### Widths

A mode decays into two others, or merges with one, at a rate given by the golden rule, and its width is that rate over 2π. The sum runs over a mesh of 96 wave vectors, of which 35 are distinct, with tetrahedra for the conservation of energy. Natural isotopes add a width that doesn't depend on temperature. Widths here are full widths in THz, and a lifetime is τ = 1/(2π × width). These are the optical modes at Γ. The rule fails for a mode that is wider than its frequency, and overstates the isotopes' width in a flat branch.

| Mode | THz | Width at 100 K | 300 K | 600 K | From isotopes | Lifetime at 300 K (ps) |
| --- | --- | --- | --- | --- | --- | --- |
| 4 | 0.97 | 0.0105 | 0.0337 | 0.0678 | 0.0000 | 4.73 |
| 5 | 1.26 | 0.0106 | 0.0347 | 0.0701 | 0.0000 | 4.58 |
| 6 | 1.27 | 0.0110 | 0.0360 | 0.0725 | 0.0000 | 4.42 |
| 7 | 1.30 | 0.0091 | 0.0297 | 0.0599 | 0.0000 | 5.36 |
| 8 | 1.38 | 0.0110 | 0.0358 | 0.0721 | 0.0000 | 4.45 |
| 9 | 1.40 | 0.0104 | 0.0342 | 0.0690 | 0.0000 | 4.65 |
| 10 | 1.42 | 0.0106 | 0.0349 | 0.0705 | 0.0000 | 4.55 |
| 11 | 1.46 | 0.0087 | 0.0289 | 0.0583 | 0.0000 | 5.51 |
| 12 | 1.47 | 0.0103 | 0.0339 | 0.0683 | 0.0000 | 4.70 |
| 13 | 1.49 | 0.0106 | 0.0349 | 0.0703 | 0.0000 | 4.56 |
| 14 | 1.50 | 0.0103 | 0.0338 | 0.0683 | 0.0000 | 4.70 |
| 15 | 1.53 | 0.0119 | 0.0393 | 0.0793 | 0.0000 | 4.05 |
| 16 | 1.53 | 0.0079 | 0.0260 | 0.0526 | 0.0000 | 6.11 |
| 17 | 1.56 | 0.0097 | 0.0319 | 0.0644 | 0.0000 | 4.98 |
| 18 | 1.57 | 0.0106 | 0.0348 | 0.0703 | 0.0000 | 4.57 |
| 19 | 1.65 | 0.0085 | 0.0281 | 0.0568 | 0.0000 | 5.65 |
| 20 | 1.68 | 0.0087 | 0.0285 | 0.0576 | 0.0000 | 5.58 |
| 21 | 1.70 | 0.0079 | 0.0263 | 0.0531 | 0.0000 | 6.05 |
| 22 | 1.73 | 0.0086 | 0.0282 | 0.0568 | 0.0000 | 5.65 |
| 23 | 1.74 | 0.0095 | 0.0313 | 0.0632 | 0.0000 | 5.08 |
| 24 | 1.75 | 0.0087 | 0.0287 | 0.0579 | 0.0000 | 5.54 |
| 25 | 1.76 | 0.0099 | 0.0328 | 0.0664 | 0.0000 | 4.84 |
| 26 | 1.80 | 0.0103 | 0.0338 | 0.0681 | 0.0000 | 4.71 |
| 27 | 1.81 | 0.0109 | 0.0359 | 0.0725 | 0.0000 | 4.43 |
| 28 | 1.81 | 0.0085 | 0.0280 | 0.0565 | 0.0000 | 5.69 |
| 29 | 1.83 | 0.0102 | 0.0339 | 0.0685 | 0.0000 | 4.69 |
| 30 | 1.86 | 0.0101 | 0.0334 | 0.0675 | 0.0000 | 4.76 |
| 31 | 1.86 | 0.0092 | 0.0306 | 0.0618 | 0.0000 | 5.20 |
| 32 | 1.87 | 0.0086 | 0.0285 | 0.0576 | 0.0000 | 5.57 |
| 33 | 1.91 | 0.0105 | 0.0350 | 0.0708 | 0.0000 | 4.54 |
| 34 | 1.92 | 0.0083 | 0.0277 | 0.0561 | 0.0000 | 5.73 |
| 35 | 1.93 | 0.0074 | 0.0242 | 0.0489 | 0.0000 | 6.56 |
| 36 | 1.96 | 0.0065 | 0.0215 | 0.0435 | 0.0000 | 7.38 |
| 37 | 1.97 | 0.0093 | 0.0306 | 0.0619 | 0.0000 | 5.19 |
| 38 | 2.01 | 0.0084 | 0.0278 | 0.0561 | 0.0000 | 5.73 |
| 39 | 2.04 | 0.0101 | 0.0339 | 0.0687 | 0.0000 | 4.69 |
| 40 | 2.07 | 0.0073 | 0.0240 | 0.0485 | 0.0000 | 6.62 |
| 41 | 2.10 | 0.0101 | 0.0329 | 0.0663 | 0.0000 | 4.84 |
| 42 | 2.13 | 0.0077 | 0.0248 | 0.0499 | 0.0000 | 6.43 |
| 43 | 2.13 | 0.0093 | 0.0305 | 0.0616 | 0.0000 | 5.21 |
| 44 | 2.14 | 0.0105 | 0.0347 | 0.0702 | 0.0000 | 4.58 |
| 45 | 2.17 | 0.0088 | 0.0282 | 0.0569 | 0.0000 | 5.63 |
| 46 | 2.20 | 0.0078 | 0.0260 | 0.0525 | 0.0000 | 6.13 |
| 47 | 2.22 | 0.0092 | 0.0303 | 0.0612 | 0.0000 | 5.25 |
| 48 | 2.25 | 0.0077 | 0.0253 | 0.0511 | 0.0000 | 6.28 |
| 49 | 2.26 | 0.0087 | 0.0282 | 0.0568 | 0.0000 | 5.65 |
| 50 | 2.27 | 0.0078 | 0.0254 | 0.0512 | 0.0000 | 6.27 |
| 51 | 2.28 | 0.0085 | 0.0277 | 0.0558 | 0.0000 | 5.75 |
| 52 | 2.32 | 0.0088 | 0.0289 | 0.0583 | 0.0000 | 5.50 |
| 53 | 2.33 | 0.0098 | 0.0319 | 0.0644 | 0.0000 | 4.98 |
| 54 | 2.35 | 0.0095 | 0.0312 | 0.0631 | 0.0000 | 5.09 |
| 55 | 2.39 | 0.0083 | 0.0273 | 0.0551 | 0.0000 | 5.82 |
| 56 | 2.40 | 0.0097 | 0.0314 | 0.0632 | 0.0000 | 5.07 |
| 57 | 2.41 | 0.0095 | 0.0309 | 0.0622 | 0.0000 | 5.15 |
| 58 | 2.42 | 0.0088 | 0.0283 | 0.0570 | 0.0000 | 5.63 |
| 59 | 2.45 | 0.0074 | 0.0237 | 0.0478 | 0.0000 | 6.71 |
| 60 | 2.47 | 0.0098 | 0.0323 | 0.0652 | 0.0000 | 4.93 |
| 61 | 2.50 | 0.0102 | 0.0326 | 0.0656 | 0.0000 | 4.88 |
| 62 | 2.51 | 0.0079 | 0.0253 | 0.0511 | 0.0000 | 6.27 |
| 63 | 2.53 | 0.0095 | 0.0305 | 0.0615 | 0.0000 | 5.21 |
| 64 | 2.53 | 0.0107 | 0.0344 | 0.0692 | 0.0000 | 4.63 |
| 65 | 2.54 | 0.0092 | 0.0292 | 0.0587 | 0.0000 | 5.45 |
| 66 | 2.55 | 0.0092 | 0.0292 | 0.0587 | 0.0000 | 5.46 |
| 67 | 2.59 | 0.0091 | 0.0288 | 0.0579 | 0.0000 | 5.52 |
| 68 | 2.61 | 0.0097 | 0.0307 | 0.0618 | 0.0000 | 5.18 |
| 69 | 2.63 | 0.0085 | 0.0268 | 0.0538 | 0.0000 | 5.94 |
| 70 | 2.65 | 0.0089 | 0.0283 | 0.0570 | 0.0000 | 5.62 |
| 71 | 2.65 | 0.0106 | 0.0337 | 0.0677 | 0.0000 | 4.73 |
| 72 | 2.69 | 0.0114 | 0.0352 | 0.0707 | 0.0000 | 4.52 |
| 73 | 2.70 | 0.0092 | 0.0286 | 0.0574 | 0.0000 | 5.56 |
| 74 | 2.71 | 0.0109 | 0.0339 | 0.0680 | 0.0000 | 4.69 |
| 75 | 2.72 | 0.0127 | 0.0405 | 0.0816 | 0.0000 | 3.92 |
| 76 | 2.75 | 0.0073 | 0.0223 | 0.0448 | 0.0000 | 7.12 |
| 77 | 2.75 | 0.0141 | 0.0438 | 0.0879 | 0.0000 | 3.63 |
| 78 | 2.76 | 0.0080 | 0.0252 | 0.0507 | 0.0000 | 6.31 |
| 79 | 2.77 | 0.0097 | 0.0298 | 0.0598 | 0.0000 | 5.33 |
| 80 | 2.78 | 0.0107 | 0.0325 | 0.0651 | 0.0000 | 4.90 |
| 81 | 2.80 | 0.0100 | 0.0307 | 0.0615 | 0.0000 | 5.19 |
| 82 | 2.86 | 0.0137 | 0.0421 | 0.0846 | 0.0000 | 3.77 |
| 83 | 2.89 | 0.0112 | 0.0337 | 0.0676 | 0.0000 | 4.71 |
| 84 | 2.91 | 0.0105 | 0.0314 | 0.0629 | 0.0000 | 5.06 |
| 85 | 2.91 | 0.0150 | 0.0450 | 0.0900 | 0.0000 | 3.54 |
| 86 | 2.93 | 0.0121 | 0.0370 | 0.0742 | 0.0000 | 4.30 |
| 87 | 2.93 | 0.0097 | 0.0292 | 0.0585 | 0.0000 | 5.45 |
| 88 | 2.94 | 0.0115 | 0.0348 | 0.0697 | 0.0000 | 4.57 |
| 89 | 2.98 | 0.0113 | 0.0337 | 0.0674 | 0.0000 | 4.72 |
| 90 | 2.99 | 0.0094 | 0.0284 | 0.0569 | 0.0000 | 5.60 |
| 91 | 3.02 | 0.0114 | 0.0344 | 0.0688 | 0.0000 | 4.63 |
| 92 | 3.02 | 0.0145 | 0.0434 | 0.0868 | 0.0000 | 3.66 |
| 93 | 3.04 | 0.0118 | 0.0353 | 0.0706 | 0.0000 | 4.51 |
| 94 | 3.05 | 0.0150 | 0.0449 | 0.0898 | 0.0000 | 3.54 |
| 95 | 3.09 | 0.0149 | 0.0445 | 0.0889 | 0.0000 | 3.58 |
| 96 | 3.09 | 0.0134 | 0.0397 | 0.0792 | 0.0000 | 4.01 |
| 97 | 3.11 | 0.0167 | 0.0499 | 0.0998 | 0.0000 | 3.19 |
| 98 | 3.14 | 0.0114 | 0.0340 | 0.0679 | 0.0000 | 4.68 |
| 99 | 3.16 | 0.0130 | 0.0384 | 0.0766 | 0.0000 | 4.14 |
| 100 | 3.17 | 0.0170 | 0.0503 | 0.1004 | 0.0000 | 3.16 |
| 101 | 3.18 | 0.0159 | 0.0465 | 0.0928 | 0.0000 | 3.42 |
| 102 | 3.18 | 0.0121 | 0.0358 | 0.0715 | 0.0000 | 4.44 |
| 103 | 3.20 | 0.0142 | 0.0419 | 0.0836 | 0.0000 | 3.80 |
| 104 | 3.23 | 0.0175 | 0.0516 | 0.1030 | 0.0000 | 3.08 |
| 105 | 3.23 | 0.0159 | 0.0465 | 0.0928 | 0.0000 | 3.42 |
| 106 | 3.27 | 0.0147 | 0.0434 | 0.0867 | 0.0001 | 3.66 |
| 107 | 3.29 | 0.0231 | 0.0672 | 0.1340 | 0.0000 | 2.37 |
| 108 | 3.31 | 0.0178 | 0.0520 | 0.1038 | 0.0000 | 3.06 |
| 109 | 3.32 | 0.0223 | 0.0651 | 0.1298 | 0.0000 | 2.45 |
| 110 | 3.33 | 0.0144 | 0.0423 | 0.0844 | 0.0000 | 3.76 |
| 111 | 3.35 | 0.0211 | 0.0611 | 0.1218 | 0.0000 | 2.61 |
| 112 | 3.35 | 0.0179 | 0.0518 | 0.1033 | 0.0000 | 3.07 |
| 113 | 3.39 | 0.0242 | 0.0704 | 0.1404 | 0.0000 | 2.26 |
| 114 | 3.42 | 0.0216 | 0.0623 | 0.1242 | 0.0000 | 2.55 |
| 115 | 3.46 | 0.0225 | 0.0650 | 0.1295 | 0.0000 | 2.45 |
| 116 | 3.47 | 0.0249 | 0.0717 | 0.1429 | 0.0000 | 2.22 |
| 117 | 3.49 | 0.0228 | 0.0660 | 0.1314 | 0.0000 | 2.41 |
| 118 | 3.50 | 0.0244 | 0.0703 | 0.1400 | 0.0000 | 2.26 |
| 119 | 3.55 | 0.0254 | 0.0733 | 0.1460 | 0.0000 | 2.17 |
| 120 | 3.61 | 0.0240 | 0.0689 | 0.1373 | 0.0000 | 2.31 |
| 121 | 3.63 | 0.0273 | 0.0788 | 0.1571 | 0.0000 | 2.02 |
| 122 | 3.68 | 0.0291 | 0.0833 | 0.1658 | 0.0000 | 1.91 |
| 123 | 3.69 | 0.0324 | 0.0928 | 0.1847 | 0.0000 | 1.72 |
| 124 | 3.73 | 0.0285 | 0.0814 | 0.1620 | 0.0000 | 1.96 |
| 125 | 3.75 | 0.0253 | 0.0722 | 0.1437 | 0.0000 | 2.20 |
| 126 | 3.78 | 0.0248 | 0.0708 | 0.1410 | 0.0001 | 2.24 |
| 127 | 4.32 | 0.0383 | 0.1091 | 0.2170 | the rule fails | none |
| 128 | 4.37 | 0.0434 | 0.1225 | 0.2435 | 0.3527 | 0.335 |
| 129 | 4.41 | 0.0434 | 0.1222 | 0.2429 | 0.1152 | 0.670 |
| 130 | 4.44 | 0.0399 | 0.1123 | 0.2233 | 0.1088 | 0.720 |
| 131 | 4.48 | 0.0445 | 0.1246 | 0.2475 | 0.0000 | 1.28 |
| 132 | 4.51 | 0.0424 | 0.1186 | 0.2356 | 0.0018 | 1.32 |
| 133 | 4.53 | 0.0381 | 0.1067 | 0.2120 | 0.4388 | 0.292 |
| 134 | 4.56 | 0.0427 | 0.1191 | 0.2365 | 0.0000 | 1.34 |
| 135 | 4.61 | 0.0621 | 0.1723 | 0.3420 | 0.2939 | 0.341 |
| 136 | 4.76 | 0.0469 | 0.1295 | 0.2569 | 0.0000 | 1.23 |
| 137 | 4.82 | 0.0424 | 0.1167 | 0.2313 | 0.1681 | 0.559 |
| 138 | 4.95 | 0.0267 | 0.0732 | 0.1451 | the rule fails | none |
| 139 | 5.02 | 0.0214 | 0.0586 | 0.1162 | 0.1293 | 0.847 |
| 140 | 5.28 | 0.0234 | 0.0639 | 0.1266 | the rule fails | none |
| 141 | 5.28 | 0.0222 | 0.0607 | 0.1203 | the rule fails | none |
| 142 | 5.37 | 0.0245 | 0.0671 | 0.1329 | the rule fails | none |
| 143 | 5.47 | 0.0220 | 0.0597 | 0.1182 | 0.0959 | 1.02 |
| 144 | 5.52 | 0.0272 | 0.0744 | 0.1474 | 0.2152 | 0.550 |

Over the whole mesh at 300 K, with the branches numbered by frequency and the means weighted by heat capacity:

| Branch | Mean THz | Heat capacity (kJ/(m³ K)) | Mean speed (km/s) | Mean width (THz) | Particle conductivity (mW/(m K)) |
| --- | --- | --- | --- | --- | --- |
| 1 | 0.71 | 11.2 | 1.338 | 0.0132 | 133.5 |
| 2 | 0.78 | 11.2 | 1.353 | 0.0157 | 118.4 |
| 3 | 0.96 | 11.2 | 1.130 | 0.0215 | 132.2 |
| 4 | 1.06 | 11.3 | 0.769 | 0.0261 | 18.4 |
| 5 | 1.13 | 11.3 | 0.670 | 0.0263 | 15.8 |
| 6 | 1.19 | 11.3 | 0.614 | 0.0278 | 10.7 |
| 7 | 1.24 | 11.3 | 0.493 | 0.0285 | 8.2 |
| 8 | 1.28 | 11.3 | 0.507 | 0.0298 | 8.9 |
| 9 | 1.32 | 11.3 | 0.537 | 0.0306 | 8.3 |
| 10 | 1.36 | 11.3 | 0.443 | 0.0310 | 5.5 |
| 11 | 1.40 | 11.3 | 0.351 | 0.0329 | 3.0 |
| 12 | 1.43 | 11.3 | 0.279 | 0.0322 | 1.8 |
| 13 | 1.46 | 11.3 | 0.357 | 0.0320 | 4.3 |
| 14 | 1.48 | 11.3 | 0.377 | 0.0311 | 6.0 |
| 15 | 1.51 | 11.3 | 0.274 | 0.0319 | 1.9 |
| 16 | 1.54 | 11.3 | 0.271 | 0.0325 | 2.6 |
| 17 | 1.57 | 11.3 | 0.223 | 0.0313 | 1.3 |
| 18 | 1.59 | 11.3 | 0.218 | 0.0316 | 1.3 |
| 19 | 1.62 | 11.2 | 0.247 | 0.0316 | 1.7 |
| 20 | 1.64 | 11.2 | 0.213 | 0.0317 | 1.2 |
| 21 | 1.66 | 11.2 | 0.215 | 0.0314 | 1.2 |
| 22 | 1.69 | 11.2 | 0.220 | 0.0311 | 1.3 |
| 23 | 1.71 | 11.2 | 0.177 | 0.0311 | 0.8 |
| 24 | 1.74 | 11.2 | 0.217 | 0.0310 | 1.3 |
| 25 | 1.77 | 11.2 | 0.233 | 0.0311 | 1.4 |
| 26 | 1.79 | 11.2 | 0.197 | 0.0312 | 1.0 |
| 27 | 1.81 | 11.2 | 0.170 | 0.0320 | 0.7 |
| 28 | 1.83 | 11.2 | 0.188 | 0.0318 | 0.9 |
| 29 | 1.85 | 11.2 | 0.171 | 0.0311 | 0.8 |
| 30 | 1.87 | 11.2 | 0.172 | 0.0312 | 0.8 |
| 31 | 1.89 | 11.2 | 0.174 | 0.0301 | 0.8 |
| 32 | 1.91 | 11.2 | 0.191 | 0.0299 | 0.9 |
| 33 | 1.93 | 11.2 | 0.165 | 0.0299 | 0.7 |
| 34 | 1.95 | 11.2 | 0.157 | 0.0290 | 0.8 |
| 35 | 1.97 | 11.2 | 0.156 | 0.0296 | 0.6 |
| 36 | 1.98 | 11.2 | 0.172 | 0.0288 | 0.8 |
| 37 | 2.00 | 11.2 | 0.146 | 0.0294 | 0.6 |
| 38 | 2.02 | 11.2 | 0.149 | 0.0286 | 0.6 |
| 39 | 2.04 | 11.2 | 0.181 | 0.0285 | 0.9 |
| 40 | 2.06 | 11.2 | 0.183 | 0.0280 | 1.0 |
| 41 | 2.08 | 11.2 | 0.187 | 0.0278 | 1.0 |
| 42 | 2.10 | 11.2 | 0.221 | 0.0271 | 1.4 |
| 43 | 2.11 | 11.2 | 0.209 | 0.0275 | 1.3 |
| 44 | 2.13 | 11.2 | 0.204 | 0.0279 | 1.4 |
| 45 | 2.16 | 11.2 | 0.177 | 0.0278 | 0.8 |
| 46 | 2.18 | 11.2 | 0.189 | 0.0278 | 1.3 |
| 47 | 2.20 | 11.2 | 0.173 | 0.0275 | 0.9 |
| 48 | 2.22 | 11.2 | 0.172 | 0.0268 | 0.8 |
| 49 | 2.24 | 11.2 | 0.202 | 0.0272 | 1.2 |
| 50 | 2.26 | 11.2 | 0.156 | 0.0285 | 0.6 |
| 51 | 2.28 | 11.2 | 0.194 | 0.0274 | 1.1 |
| 52 | 2.30 | 11.2 | 0.201 | 0.0280 | 1.1 |
| 53 | 2.33 | 11.2 | 0.158 | 0.0283 | 0.7 |
| 54 | 2.35 | 11.2 | 0.180 | 0.0280 | 1.0 |
| 55 | 2.37 | 11.2 | 0.195 | 0.0276 | 1.1 |
| 56 | 2.39 | 11.2 | 0.149 | 0.0282 | 0.6 |
| 57 | 2.40 | 11.2 | 0.163 | 0.0290 | 0.8 |
| 58 | 2.42 | 11.2 | 0.171 | 0.0290 | 0.8 |
| 59 | 2.44 | 11.2 | 0.160 | 0.0282 | 0.7 |
| 60 | 2.46 | 11.2 | 0.169 | 0.0295 | 0.7 |
| 61 | 2.47 | 11.2 | 0.154 | 0.0306 | 0.6 |
| 62 | 2.49 | 11.2 | 0.199 | 0.0295 | 1.0 |
| 63 | 2.51 | 11.2 | 0.158 | 0.0302 | 0.7 |
| 64 | 2.53 | 11.2 | 0.176 | 0.0307 | 0.7 |
| 65 | 2.55 | 11.2 | 0.150 | 0.0304 | 0.6 |
| 66 | 2.57 | 11.2 | 0.177 | 0.0296 | 1.0 |
| 67 | 2.59 | 11.2 | 0.157 | 0.0290 | 0.6 |
| 68 | 2.60 | 11.2 | 0.173 | 0.0295 | 0.9 |
| 69 | 2.62 | 11.1 | 0.166 | 0.0294 | 0.7 |
| 70 | 2.64 | 11.1 | 0.143 | 0.0289 | 0.5 |
| 71 | 2.65 | 11.1 | 0.173 | 0.0295 | 0.8 |
| 72 | 2.67 | 11.1 | 0.190 | 0.0292 | 0.9 |
| 73 | 2.69 | 11.1 | 0.177 | 0.0303 | 0.8 |
| 74 | 2.71 | 11.1 | 0.173 | 0.0303 | 0.8 |
| 75 | 2.73 | 11.1 | 0.188 | 0.0305 | 0.9 |
| 76 | 2.74 | 11.1 | 0.143 | 0.0304 | 0.5 |
| 77 | 2.76 | 11.1 | 0.161 | 0.0308 | 0.7 |
| 78 | 2.78 | 11.1 | 0.152 | 0.0315 | 0.6 |
| 79 | 2.79 | 11.1 | 0.160 | 0.0315 | 0.7 |
| 80 | 2.81 | 11.1 | 0.154 | 0.0318 | 0.5 |
| 81 | 2.83 | 11.1 | 0.153 | 0.0321 | 0.6 |
| 82 | 2.85 | 11.1 | 0.162 | 0.0334 | 0.6 |
| 83 | 2.86 | 11.1 | 0.150 | 0.0342 | 0.5 |
| 84 | 2.88 | 11.1 | 0.145 | 0.0343 | 0.5 |
| 85 | 2.89 | 11.1 | 0.121 | 0.0336 | 0.3 |
| 86 | 2.91 | 11.1 | 0.149 | 0.0346 | 0.5 |
| 87 | 2.93 | 11.1 | 0.163 | 0.0346 | 0.6 |
| 88 | 2.95 | 11.1 | 0.148 | 0.0358 | 0.5 |
| 89 | 2.97 | 11.1 | 0.136 | 0.0357 | 0.4 |
| 90 | 2.99 | 11.1 | 0.174 | 0.0366 | 0.7 |
| 91 | 3.01 | 11.1 | 0.146 | 0.0373 | 0.4 |
| 92 | 3.03 | 11.1 | 0.119 | 0.0392 | 0.3 |
| 93 | 3.05 | 11.1 | 0.137 | 0.0394 | 0.4 |
| 94 | 3.06 | 11.1 | 0.097 | 0.0409 | 0.2 |
| 95 | 3.08 | 11.1 | 0.146 | 0.0417 | 0.4 |
| 96 | 3.09 | 11.1 | 0.113 | 0.0438 | 0.2 |
| 97 | 3.11 | 11.1 | 0.114 | 0.0423 | 0.2 |
| 98 | 3.13 | 11.1 | 0.117 | 0.0437 | 0.2 |
| 99 | 3.14 | 11.1 | 0.123 | 0.0442 | 0.3 |
| 100 | 3.16 | 11.1 | 0.105 | 0.0452 | 0.2 |
| 101 | 3.18 | 11.1 | 0.111 | 0.0461 | 0.2 |
| 102 | 3.20 | 11.1 | 0.101 | 0.0468 | 0.2 |
| 103 | 3.22 | 11.1 | 0.109 | 0.0478 | 0.2 |
| 104 | 3.23 | 11.1 | 0.088 | 0.0482 | 0.1 |
| 105 | 3.25 | 11.1 | 0.116 | 0.0492 | 0.2 |
| 106 | 3.27 | 11.1 | 0.121 | 0.0505 | 0.2 |
| 107 | 3.29 | 11.1 | 0.107 | 0.0535 | 0.2 |
| 108 | 3.31 | 11.1 | 0.104 | 0.0548 | 0.2 |
| 109 | 3.32 | 11.1 | 0.120 | 0.0585 | 0.2 |
| 110 | 3.34 | 11.0 | 0.114 | 0.0589 | 0.2 |
| 111 | 3.36 | 11.0 | 0.132 | 0.0594 | 0.2 |
| 112 | 3.39 | 11.0 | 0.134 | 0.0636 | 0.2 |
| 113 | 3.41 | 11.0 | 0.106 | 0.0618 | 0.1 |
| 114 | 3.44 | 11.0 | 0.144 | 0.0632 | 0.3 |
| 115 | 3.46 | 11.0 | 0.090 | 0.0654 | 0.1 |
| 116 | 3.49 | 11.0 | 0.089 | 0.0680 | 0.1 |
| 117 | 3.51 | 11.0 | 0.089 | 0.0676 | 0.1 |
| 118 | 3.52 | 11.0 | 0.088 | 0.0683 | 0.1 |
| 119 | 3.55 | 11.0 | 0.089 | 0.0731 | 0.1 |
| 120 | 3.59 | 11.0 | 0.135 | 0.0758 | 0.2 |
| 121 | 3.61 | 11.0 | 0.122 | 0.0758 | 0.2 |
| 122 | 3.65 | 11.0 | 0.136 | 0.0791 | 0.2 |
| 123 | 3.68 | 11.0 | 0.126 | 0.0821 | 0.1 |
| 124 | 3.75 | 11.0 | 0.135 | 0.0709 | 0.2 |
| 125 | 3.79 | 11.0 | 0.121 | 0.0710 | 0.1 |
| 126 | 3.80 | 11.0 | 0.112 | 0.0722 | 0.1 |
| 127 | 4.32 | 10.9 | 0.014 | the rule fails | 0.0 |
| 128 | 4.37 | 10.9 | 0.047 | 0.3405 | 0.0 |
| 129 | 4.40 | 10.9 | 0.076 | 0.2447 | 0.0 |
| 130 | 4.45 | 10.8 | 0.040 | 0.3650 | 0.0 |
| 131 | 4.47 | 10.8 | 0.015 | 1.1663 | 0.0 |
| 132 | 4.52 | 10.8 | 0.029 | 0.6109 | 0.0 |
| 133 | 4.54 | 10.8 | 0.028 | 0.4532 | 0.0 |
| 134 | 4.55 | 10.8 | 0.053 | 0.2952 | 0.0 |
| 135 | 4.61 | 10.8 | 0.029 | 0.4304 | 0.0 |
| 136 | 4.77 | 10.8 | 0.034 | 0.4413 | 0.0 |
| 137 | 4.84 | 10.8 | 0.068 | 0.2493 | 0.0 |
| 138 | 4.94 | 10.7 | 0.010 | the rule fails | 0.0 |
| 139 | 5.04 | 10.7 | 0.095 | 0.1582 | 0.1 |
| 140 | 5.28 | 10.7 | 0.034 | the rule fails | 0.0 |
| 141 | 5.29 | 10.7 | 0.035 | the rule fails | 0.0 |
| 142 | 5.38 | 10.6 | 0.032 | the rule fails | 0.0 |
| 143 | 5.43 | 10.6 | 0.132 | 0.1417 | 0.1 |
| 144 | 5.55 | 10.6 | 0.085 | 0.2209 | 0.0 |

The heat capacity comes to 1.60 MJ/(m³ K), and the last column to 0.550 W/(m K). The mean mode moves at 0.19 km/s and has a width of 0.099 THz, against a mean spacing between branches of 5.57/144 = 0.039 THz. Weighted by the particle conductivity, the median speed is 1.64 km/s, the median lifetime 12 ps and the median mean free path 21 nm.

#### The conductivity

Conductivities are in W/(m K). x, y and z are the Cartesian axes in which the conventional cell's unit vectors are a = (1.000, 0.000, 0.004), b = (0.000, 1.000, 0.000), c = (−0.214, 0.000, 0.977).

| T (K) | xx | yy | zz | yz | xz | xy | Mean as particles | Mean between branches | Mean in total | Width ÷ frequency, capped at 100%, mean by heat capacity |
| --- | --- | --- | --- | --- | --- | --- | --- | --- | --- | --- |
| 50 | 4.346 | 4.549 | 4.504 | 0.000 | 0.101 | 0.000 | 4.358 | 0.109 | 4.466 | 0.2% |
| 100 | 1.924 | 1.986 | 2.022 | 0.000 | 0.034 | 0.000 | 1.767 | 0.210 | 1.977 | 0.5% |
| 150 | 1.343 | 1.376 | 1.424 | 0.000 | 0.018 | 0.000 | 1.128 | 0.253 | 1.381 | 0.8% |
| 200 | 1.076 | 1.097 | 1.149 | 0.000 | 0.011 | 0.000 | 0.833 | 0.274 | 1.107 | 1.1% |
| 300 | 0.816 | 0.828 | 0.881 | 0.000 | 0.004 | 0.000 | 0.550 | 0.292 | 0.842 | 1.6% |
| 400 | 0.686 | 0.693 | 0.746 | 0.000 | 0.001 | 0.000 | 0.411 | 0.298 | 0.709 | 2.2% |
| 500 | 0.607 | 0.611 | 0.662 | 0.000 | 0.000 | 0.000 | 0.328 | 0.299 | 0.627 | 2.7% |
| 600 | 0.552 | 0.555 | 0.604 | 0.000 | −0.001 | 0.000 | 0.273 | 0.298 | 0.571 | 3.3% |
| 750 | 0.496 | 0.498 | 0.543 | 0.000 | −0.002 | 0.000 | 0.218 | 0.294 | 0.512 | 4.1% |
| 900 | 0.457 | 0.458 | 0.499 | 0.000 | −0.003 | 0.000 | 0.182 | 0.290 | 0.471 | 4.9% |

At 300 K the principal values are 0.816, 0.828 and 0.881, and the terms between branches give 35% of the mean. From 300 to 600 K the mean goes as T to the power −0.56, where particles with a classical heat capacity would give −1. The value at 50 K hangs on few modes, and is the least sure.

With the heat capacity C, the mean conductivity gives the diffusivity κ/C, which sets how fast a change of temperature spreads, and the effusivity √(κC), which sets how much heat a surface takes up.

| T (K) | κ (W/(m K)) | C (MJ/(m³ K)) | Diffusivity (mm²/s) | Effusivity (W √s/(m² K)) |
| --- | --- | --- | --- | --- |
| 100 | 1.98 | 1.39 | 1.42 | 1660 |
| 300 | 0.842 | 1.60 | 0.526 | 1160 |
| 600 | 0.571 | 1.62 | 0.352 | 960 |

#### Which phonons carry it

| Frequency (THz) | Particle conductivity at 300 K (mW/(m K)) |
| --- | --- |
| 0.00 to 0.28 | 0.0 |
| 0.28 to 0.56 | 107.7 |
| 0.56 to 0.84 | 199.8 |
| 0.84 to 1.11 | 101.0 |
| 1.11 to 1.39 | 53.6 |
| 1.39 to 1.67 | 24.1 |
| 1.67 to 1.95 | 12.1 |
| 1.95 to 2.23 | 13.8 |
| 2.23 to 2.51 | 12.1 |
| 2.51 to 2.79 | 11.8 |
| 2.79 to 3.06 | 7.5 |
| 3.06 to 3.34 | 3.3 |
| 3.34 to 3.62 | 1.7 |
| 3.62 to 3.90 | 0.8 |
| 3.90 to 4.18 | 0.0 |
| 4.18 to 4.46 | 0.0 |
| 4.46 to 4.73 | 0.0 |
| 4.73 to 5.01 | 0.0 |
| 5.01 to 5.29 | 0.1 |
| 5.29 to 5.57 | 0.2 |

| Mean free path up to (nm) | Share of the particle conductivity |
| --- | --- |
| 0.48 | 0.8% |
| 0.96 | 3.5% |
| 1.9 | 10.7% |
| 3.9 | 18.2% |
| 7.7 | 26.8% |
| 15 | 38.0% |
| 31 | 57.7% |
| 62 | 78.6% |
| 124 | 94.6% |

Walls a distance L apart add a rate of about v/L to each mode. This is the mean conductivity with them, taking the terms between branches as unchanged, beside that of an isotopically pure crystal.

| T (K) | Large crystal | L = 10 nm | L = 30 nm | L = 100 nm | L = 1,000 nm | No isotopes |
| --- | --- | --- | --- | --- | --- | --- |
| 100 | 1.98 | 0.579 | 0.849 | 1.22 | 1.80 | 1.98 |
| 300 | 0.842 | 0.504 | 0.609 | 0.720 | 0.823 | 0.842 |
| 600 | 0.571 | 0.436 | 0.489 | 0.534 | 0.566 | 0.571 |

#### Convergence

At 300 K, as means over directions in W/(m K):

| Run | Wave vectors | Range of the constants (Å) | As particles | Between branches | Total |
| --- | --- | --- | --- | --- | --- |
| Main | 96 | 6.54 | 0.550 | 0.292 | 0.842 |
| Coarser mesh | 36 | 6.54 | 0.510 | 0.282 | 0.792 |
| Coarser mesh and shorter range | 36 | 5.36 | 0.557 | 0.280 | 0.838 |

The bar below also uses the test against r²SCAN+rVV10 that was made for the thermal expansion, in which the potential's harmonic forces were 1.00 times DFT's, and its anharmonic ones 0.93 times.

The runs' differences give an error bar on the mean at 300 K. Where the finer mesh gives more, what a mesh misses is taken to go as its spacing. The particle part goes as the harmonic constants to the power 3.5, over the square of the cubic ones, and the coherence roughly as the root of the harmonic ones. Scaling each set to match DFT's forces gives the last two rows.

| Source | Arithmetic | Change (W/(m K)) |
| --- | --- | --- |
| Mesh, carried on to an endless one | (0.842 − 0.792)/(∛(96/36) − 1) | 0.129 |
| Range of the constants | 0.838 − 0.792 | 0.046 |
| The potential against DFT, in the particle part | 0.550 × (0.93²/1.00^3.5 − 1) | −0.074 |
| The potential against DFT, in the coherence | 0.292 × (1/√1.00 − 1) | 0.000 |

The root of the sum of their squares is 0.156 W/(m K).

A finite mesh misses the longest sound waves, and relaxation times treat collisions that keep the crystal momentum as if they resisted the flow. Both tend to make the value too low, and leaving out four-phonon scattering and defects makes it too high.

### The polymorph's values

| T (K) | Mean over directions (W/(m K)) | Share from coherence between branches | Spread among orderings |
| --- | --- | --- | --- |
| 100 | 1.81 | 10% | 0.069 |
| 200 | 1.02 | 25% | 0.037 |
| 300 | 0.777 | 35% | 0.026 |
| 600 | 0.536 | 53% | 0.014 |
| 900 | 0.448 | 63% | 0.0098 |

At 300 K the mean is 0.78 ± 0.24 W/(m K). That bar is the mean's alone, and covers the mesh and the range of the third-order constants, and the potential's difference from DFT. It doesn't cover the harmonic supercell's size, four-phonon scattering, the shift of frequencies with temperature or defects, which may matter more.

At 300 K ordering F2-1 conducts 0.724, 0.783 and 0.787 W/(m K) along its conventional axes a, b and c. Half of its particle part comes from mean free paths under 25 nm, and grains of 30 nm would bring the average over the orderings down to 0.563 W/(m K).

The error bar is the weighted mean of the orderings' own, which are 0.259 for ordering F2-1 and 0.156 for ordering F2-6. This is the lattice's part alone. If it is a metal, as in the DFT that relaxed it, the electrons carry heat too and scatter the phonons, and both are left out. In the tests of the potential in orderings F2-1 and F2-6, DFT's energies don't match its forces, so the forces probably hadn't settled. The force ratios there, and the bars that use them, are rough. The values are for a perfect crystal, and assume that the phase survives at each temperature.



Further known sources of error: the mesh of k-points or wave vectors; the electrons' incomplete convergence.

## Powder patterns and thermal motion of polymorph F2

DFT here is VASP in r²SCAN+rVV10.

The phonons here are calculated in the learned interatomic potential that was used for the structure search.

A powder pattern is how a laboratory would recognise the phase. The lines' places follow from the cell by Bragg's law, λ = 2d sin θ, and their strengths from the structure factor F = Σ f·exp(−2π² g·U·g)·exp(2πi g·r), summed over the atoms. Here g is the reciprocal vector of length 1/d, r an atom's place, U its tensor of mean square displacements, and f its scattering strength. For X-rays f starts at the atomic number and falls with sin θ/λ, and for neutrons it's a fixed length, which doesn't grow with the atomic number. Both come from standard tables for neutral, natural atoms. The wavelength is set to λ = 1.5406 Å (copper Kα₁) throughout.

Polymorph F2 is an ensemble of orderings. Patterns were simulated for ordering F2-1 (C2, 48 atoms) and ordering F2-6 (C2, 48 atoms), which stand for 85% and 15% of its weight at 300 K, each for itself and for any uncalculated orderings that are assigned to it. The drawn pattern is their sum with those weights. Each is a periodic ordering, so disorder within a crystal isn't included.

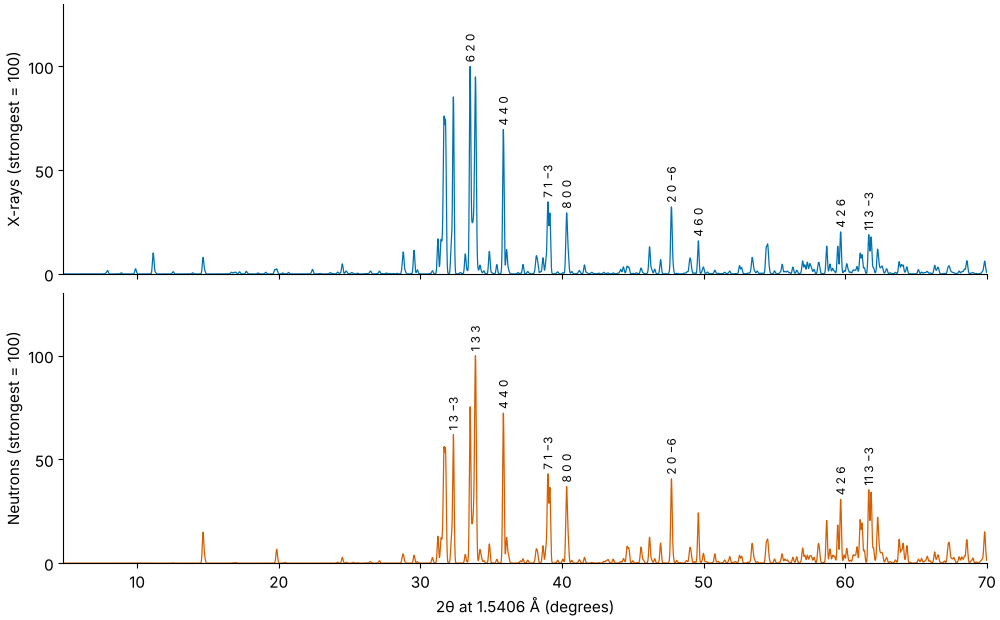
The calculated powder pattern of ordering F2-1 and ordering F2-6, added by their weights as separate crystallites, for X-rays (top) and neutrons (bottom). Lines are given a full width of 0.12°, and some strong peaks are labelled, in the conventional cell of ordering F2-1, by the reflection that adds the most at their top.

### Ordering F2-1

DFT's static cell, in C2, has a = 18.205, b = 12.057 and c = 11.376 Å, with α = 90.0°, β = 102.2° and γ = 90.0°. The thermal strain comes from the learned potential's phonons in twelve strained cells. To first order it is the elastic compliance times Σ E·γ/V, where E is a mode's energy with its zero-point part, γ its Grüneisen tensor and V the volume. At 300 K that gives 0.46%, 0.18% and 0.42% along a, b and c. The cell then has a = 18.289, b = 12.079 and c = 11.423 Å, with α = 90.0°, β = 102.2° and γ = 90.0°, which is 1.0% larger in volume. The fractional coordinates are left as DFT's.

#### Thermal motion

An atom of mass m has U = Σ E·e·e*/(m·ω²), averaged over the mesh's wave vectors and summed over the branches, where E is a mode's energy with its zero-point part and e the atom's part of its eigenvector. These come from the learned potential's harmonic phonons, on a mesh of 8×8×6. A finite mesh misses a little of the longest waves' motion. At 300 K the distinct sites have the following, in Å², with B = 8π²U for the mean.

| Element and Wyckoff letter | x | y | z | Least U | Middle | Greatest | Mean U | B |
| --- | --- | --- | --- | --- | --- | --- | --- | --- |
| Ge a | 0.5000 | 0.6355 | 0.0000 | 0.0066 | 0.0094 | 0.0106 | 0.0089 | 0.70 |
| Ge c | 0.2503 | 0.1408 | 0.6072 | 0.0081 | 0.0088 | 0.0103 | 0.0091 | 0.71 |
| Ge c | 0.2498 | 0.1128 | 0.2502 | 0.0072 | 0.0091 | 0.0104 | 0.0089 | 0.70 |
| Ge b | 0.5000 | 0.1350 | 0.5000 | 0.0067 | 0.0093 | 0.0106 | 0.0088 | 0.70 |
| Lu c | 0.5041 | 0.9459 | 0.6698 | 0.0080 | 0.0082 | 0.0089 | 0.0084 | 0.66 |
| Lu c | 0.2539 | 0.8047 | 0.9192 | 0.0082 | 0.0084 | 0.0089 | 0.0085 | 0.67 |
| Lu c | 0.5959 | 0.2250 | 0.7157 | 0.0073 | 0.0090 | 0.0098 | 0.0087 | 0.69 |
| Lu c | 0.3472 | 0.0220 | 0.4665 | 0.0073 | 0.0085 | 0.0103 | 0.0087 | 0.69 |
| Lu c | 0.1540 | 0.0142 | 0.4056 | 0.0072 | 0.0091 | 0.0101 | 0.0088 | 0.70 |
| Lu c | 0.4053 | 0.2303 | 0.6551 | 0.0068 | 0.0097 | 0.0102 | 0.0089 | 0.70 |
| Lu a | 0.5000 | 0.9035 | 0.0000 | 0.0084 | 0.0089 | 0.0096 | 0.0090 | 0.71 |
| Lu c | 0.2494 | 0.8498 | 0.2479 | 0.0083 | 0.0096 | 0.0103 | 0.0094 | 0.74 |
| Lu c | 0.5997 | 0.7516 | 0.5326 | 0.0073 | 0.0078 | 0.0092 | 0.0081 | 0.64 |
| Lu c | 0.3497 | 0.9962 | 0.7827 | 0.0072 | 0.0083 | 0.0098 | 0.0084 | 0.66 |
| Lu c | 0.1501 | 0.9978 | 0.7149 | 0.0077 | 0.0084 | 0.0090 | 0.0084 | 0.66 |
| Lu c | 0.2451 | 0.8009 | 0.5810 | 0.0080 | 0.0087 | 0.0089 | 0.0085 | 0.67 |
| Lu c | 0.5925 | 0.7360 | 0.8454 | 0.0071 | 0.0095 | 0.0107 | 0.0091 | 0.72 |
| Lu c | 0.4040 | 0.7232 | 0.7857 | 0.0072 | 0.0090 | 0.0098 | 0.0087 | 0.69 |
| Lu c | 0.5053 | 0.4457 | 0.1706 | 0.0078 | 0.0083 | 0.0091 | 0.0084 | 0.66 |
| Lu c | 0.8453 | 0.0253 | 0.9696 | 0.0073 | 0.0094 | 0.0105 | 0.0091 | 0.72 |
| Lu c | 0.6549 | 0.0167 | 0.9072 | 0.0071 | 0.0093 | 0.0114 | 0.0093 | 0.73 |
| Lu b | 0.5000 | 0.4030 | 0.5000 | 0.0084 | 0.0090 | 0.0094 | 0.0089 | 0.70 |
| Lu c | 0.5978 | 0.2541 | 0.0303 | 0.0075 | 0.0081 | 0.0091 | 0.0082 | 0.65 |
| Au c | 0.4992 | 0.1121 | 0.8614 | 0.0078 | 0.0093 | 0.0111 | 0.0094 | 0.74 |
| Au c | 0.5002 | 0.6124 | 0.6387 | 0.0078 | 0.0091 | 0.0109 | 0.0092 | 0.73 |
| Au c | 0.7503 | 0.1400 | 0.1141 | 0.0096 | 0.0097 | 0.0138 | 0.0110 | 0.87 |

| T (K) | Mean U of Ge | Mean U of Lu | Mean U of Au |
| --- | --- | --- | --- |
| 0 | 0.0019 | 0.0013 | 0.0013 |
| 100 | 0.0034 | 0.0031 | 0.0035 |
| 200 | 0.0061 | 0.0059 | 0.0066 |
| 300 | 0.0089 | 0.0087 | 0.0099 |
| 400 | 0.0118 | 0.0116 | 0.0131 |
| 600 | 0.0176 | 0.0173 | 0.0197 |
| 900 | 0.0263 | 0.0259 | 0.0295 |

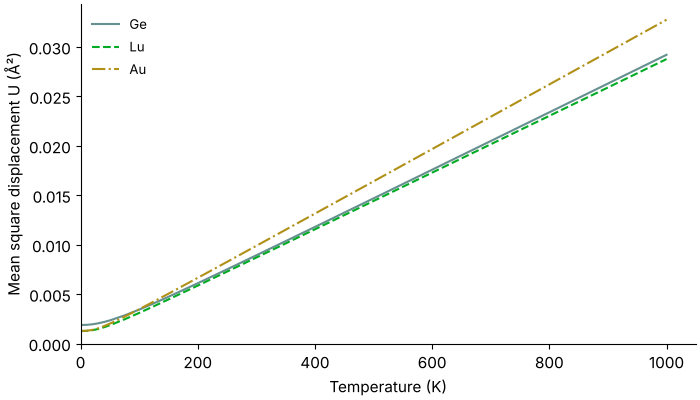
The harmonic mean square displacement along one direction in ordering F2-1, averaged over directions and over each element's atoms. What remains at 0 K is zero-point motion.

#### The strongest X-ray line, worked through

For 6 2 0, d = 2.6716 Å, so 2θ = 33.52° and sin θ/λ = 0.1872 per Å. Each element's sum is over its atoms in the calculated cell of 48, and holds their phases and thermal factors.

| Element | f (electrons) | Sum, real part | Imaginary part |
| --- | --- | --- | --- |
| Ge | 26.03 | −0.162 | −1.910 |
| Lu | 60.94 | 27.301 | −0.206 |
| Au | 68.33 | 0.986 | 1.935 |

Adding f times each sum gives |F| = 1728.4 electrons. The line's strength is |F|² times the number of equivalent reflections, 4, times the Lorentz and polarisation factor (1 + cos²2θ)/(sin²θ·cos θ) = 21.3. Neutrons have the same form without the factor 1 + cos²2θ.

#### Lines

From 2θ = 3.1° to 70°, 165 distinct reflections reach 1% of the strongest for X-rays or for neutrons. These are the 150 strongest. Reflections that overlap are listed apart.

| h k l | d (Å) | 2θ (°) | Equivalents | X-ray F (electrons) | X-ray strength (strongest = 100) | Neutron F (fm) | Neutron strength (strongest = 100) |
| --- | --- | --- | --- | --- | --- | --- | --- |
| 0 0 1 | 11.1641 | 7.91 | 2 | 71.1 | 1.7 | 1.0 | 0.0 |
| 2 0 0 | 8.9368 | 9.89 | 2 | 103.8 | 2.3 | 0.0 | 0.0 |
| 1 1 −1 | 7.9344 | 11.14 | 4 | 165.3 | 9.0 | 1.9 | 0.1 |
| 0 2 0 | 6.0393 | 14.66 | 2 | 289.7 | 7.9 | 57.3 | 19.6 |
| 3 1 1 | 4.4983 | 19.72 | 4 | 121.9 | 1.5 | 2.2 | 0.0 |
| 4 0 0 | 4.4684 | 19.85 | 2 | 208.6 | 2.2 | 49.6 | 8.1 |
| 2 2 −2 | 3.9672 | 22.39 | 4 | 162.7 | 2.1 | 0.5 | 0.0 |
| 1 1 −3 | 3.6316 | 24.49 | 4 | 272.1 | 4.8 | 29.0 | 3.7 |
| 4 2 0 | 3.5921 | 24.77 | 4 | 142.2 | 1.3 | 10.9 | 0.5 |
| 4 2 −2 | 3.2861 | 27.11 | 4 | 140.1 | 1.0 | 19.2 | 1.3 |
| 5 1 1 | 3.1046 | 28.73 | 4 | 250.0 | 2.9 | 30.1 | 2.9 |
| 3 3 1 | 3.0971 | 28.80 | 4 | 443.2 | 9.1 | 35.8 | 4.1 |
| 0 4 0 | 3.0197 | 29.56 | 2 | 716.3 | 11.3 | 57.3 | 5.0 |
| 6 0 −2 | 2.8952 | 30.86 | 2 | 261.7 | 1.4 | 48.5 | 3.3 |
| 2 4 0 | 2.8608 | 31.24 | 4 | 660.7 | 17.0 | 79.1 | 17.3 |
| 5 1 −3 | 2.8232 | 31.67 | 4 | 1346.8 | 68.7 | 158.1 | 67.3 |
| 3 1 3 | 2.8133 | 31.78 | 4 | 1305.0 | 64.0 | 153.3 | 63.0 |
| 4 2 2 | 2.8107 | 31.81 | 4 | 335.4 | 4.2 | 42.4 | 4.8 |
| 1 3 −3 | 2.7665 | 32.33 | 4 | 1537.8 | 85.6 | 178.3 | 82.5 |
| 5 3 −1 | 2.6983 | 33.18 | 4 | 531.8 | 9.7 | 47.6 | 5.6 |
| 6 2 0 | 2.6716 | 33.52 | 4 | 1728.4 | 100.0 | 203.1 | 100.0 |
| 0 4 2 | 2.6559 | 33.72 | 4 | 404.8 | 5.4 | 41.5 | 4.1 |
| 3 3 −3 | 2.6448 | 33.87 | 4 | 1252.6 | 51.3 | 174.4 | 72.4 |
| 1 3 3 | 2.6407 | 33.92 | 4 | 1317.5 | 56.6 | 182.1 | 78.6 |
| 4 0 −4 | 2.6308 | 34.05 | 2 | 382.5 | 2.4 | 31.8 | 1.2 |
| 2 4 −2 | 2.6190 | 34.21 | 4 | 358.4 | 4.1 | 60.0 | 8.4 |
| 6 2 −2 | 2.6107 | 34.32 | 4 | 98.2 | 0.3 | 29.2 | 2.0 |
| 2 2 −4 | 2.5707 | 34.87 | 4 | 591.9 | 10.8 | 74.0 | 12.3 |
| 0 2 4 | 2.5336 | 35.40 | 4 | 391.0 | 4.5 | 33.5 | 2.5 |
| 4 4 0 | 2.5019 | 35.86 | 4 | 1554.9 | 69.8 | 212.4 | 96.6 |
| 2 4 2 | 2.4786 | 36.21 | 4 | 267.7 | 2.0 | 49.7 | 5.2 |
| 4 2 −4 | 2.4119 | 37.25 | 4 | 417.2 | 4.6 | 37.2 | 2.8 |
| 4 4 −2 | 2.3914 | 37.58 | 4 | 203.2 | 1.1 | 31.0 | 1.9 |
| 5 3 −3 | 2.3550 | 38.18 | 4 | 467.1 | 5.5 | 58.0 | 6.4 |
| 3 3 3 | 2.3493 | 38.28 | 4 | 446.8 | 5.0 | 55.2 | 5.8 |
| 1 5 1 | 2.3272 | 38.66 | 4 | 560.5 | 7.7 | 77.2 | 11.1 |
| 7 1 −3 | 2.3072 | 39.01 | 4 | 1096.5 | 28.9 | 160.8 | 47.5 |
| 5 1 3 | 2.2992 | 39.15 | 4 | 1100.6 | 28.8 | 161.3 | 47.5 |
| 6 2 2 | 2.2491 | 40.06 | 4 | 143.0 | 0.5 | 35.6 | 2.2 |
| 1 1 −5 | 2.2364 | 40.30 | 4 | 636.9 | 9.1 | 99.7 | 17.2 |
| 8 0 0 | 2.2342 | 40.34 | 2 | 1381.8 | 21.3 | 197.6 | 33.8 |
| 3 5 −1 | 2.2295 | 40.43 | 4 | 538.2 | 6.4 | 75.2 | 9.7 |
| 4 4 2 | 2.1883 | 41.22 | 4 | 216.4 | 1.0 | 32.9 | 1.8 |
| 4 0 4 | 2.1696 | 41.59 | 2 | 648.5 | 4.4 | 67.4 | 3.7 |
| 8 2 0 | 2.0954 | 43.14 | 4 | 59.1 | 0.1 | 31.8 | 1.6 |
| 6 4 −2 | 2.0898 | 43.26 | 4 | 154.9 | 0.5 | 36.6 | 2.0 |
| 5 1 −5 | 2.0734 | 43.62 | 4 | 160.7 | 0.5 | 41.3 | 2.6 |
| 0 4 4 | 2.0496 | 44.15 | 4 | 307.9 | 1.7 | 26.0 | 1.0 |
| 4 2 4 | 2.0419 | 44.33 | 4 | 388.2 | 2.7 | 36.0 | 1.9 |
| 1 5 −3 | 2.0399 | 44.37 | 4 | 218.1 | 0.9 | 29.8 | 1.3 |
| 7 3 −3 | 2.0299 | 44.60 | 4 | 414.6 | 3.1 | 78.5 | 8.9 |
| 5 3 3 | 2.0244 | 44.73 | 4 | 389.8 | 2.7 | 75.3 | 8.2 |
| 0 6 0 | 2.0131 | 44.99 | 2 | 165.3 | 0.2 | 45.0 | 1.4 |
| 3 5 −3 | 1.9896 | 45.56 | 4 | 266.8 | 1.2 | 58.4 | 4.8 |
| 1 5 3 | 1.9878 | 45.60 | 4 | 294.0 | 1.5 | 61.9 | 5.3 |
| 1 3 −5 | 1.9811 | 45.76 | 4 | 123.0 | 0.3 | 36.3 | 1.8 |
| 2 6 0 | 1.9639 | 46.19 | 4 | 889.8 | 13.0 | 109.7 | 16.4 |
| 8 0 −4 | 1.9583 | 46.33 | 2 | 533.8 | 2.3 | 55.2 | 2.1 |
| 2 4 4 | 1.9333 | 46.96 | 4 | 239.6 | 0.9 | 36.7 | 1.8 |
| 9 1 −3 | 1.9060 | 47.68 | 4 | 424.1 | 2.8 | 54.5 | 3.8 |
| 2 0 −6 | 1.9039 | 47.73 | 2 | 1979.9 | 29.9 | 280.6 | 50.8 |
| 7 1 3 | 1.8999 | 47.84 | 4 | 465.6 | 3.3 | 59.5 | 4.5 |
| 6 4 2 | 1.8900 | 48.10 | 4 | 146.2 | 0.3 | 36.1 | 1.7 |
| 5 5 −3 | 1.8570 | 49.01 | 4 | 604.3 | 5.2 | 75.1 | 7.0 |
| 3 5 3 | 1.8542 | 49.09 | 4 | 544.0 | 4.2 | 66.9 | 5.5 |
| 4 6 0 | 1.8354 | 49.63 | 4 | 1070.5 | 16.0 | 163.6 | 32.3 |
| 8 4 0 | 1.7960 | 50.79 | 4 | 346.9 | 1.6 | 71.3 | 5.9 |
| 7 5 −1 | 1.7736 | 51.48 | 4 | 230.6 | 0.7 | 39.1 | 1.7 |
| 4 4 4 | 1.7620 | 51.85 | 4 | 325.9 | 1.3 | 55.6 | 3.5 |
| 9 3 −3 | 1.7405 | 52.54 | 4 | 478.0 | 2.8 | 61.4 | 4.1 |
| 7 3 3 | 1.7359 | 52.69 | 4 | 455.0 | 2.5 | 58.4 | 3.7 |
| 10 2 0 | 1.7139 | 53.42 | 4 | 737.9 | 6.4 | 99.4 | 10.6 |
| 7 3 −5 | 1.7116 | 53.49 | 4 | 547.6 | 3.5 | 69.6 | 5.2 |
| 7 5 −3 | 1.6846 | 54.42 | 4 | 965.1 | 10.5 | 105.8 | 11.6 |
| 5 5 3 | 1.6815 | 54.53 | 4 | 957.5 | 10.3 | 104.9 | 11.4 |
| 6 6 0 | 1.6680 | 55.01 | 4 | 360.5 | 1.4 | 50.8 | 2.6 |
| 9 1 −5 | 1.6542 | 55.50 | 4 | 135.4 | 0.2 | 38.9 | 1.5 |
| 6 6 −2 | 1.6528 | 55.56 | 4 | 624.4 | 4.2 | 68.6 | 4.7 |
| 3 5 −5 | 1.6479 | 55.74 | 4 | 330.6 | 1.2 | 50.9 | 2.6 |
| 0 6 4 | 1.6327 | 56.30 | 4 | 506.8 | 2.7 | 56.7 | 3.2 |
| 3 7 1 | 1.6256 | 56.57 | 4 | 348.7 | 1.3 | 61.2 | 3.7 |
| 3 1 −7 | 1.6146 | 56.99 | 4 | 644.9 | 4.2 | 76.0 | 5.6 |
| 10 2 −4 | 1.6140 | 57.01 | 4 | 435.1 | 1.9 | 62.9 | 3.8 |
| 2 4 −6 | 1.6105 | 57.15 | 4 | 588.2 | 3.5 | 57.3 | 3.2 |
| 1 5 5 | 1.6102 | 57.16 | 4 | 274.5 | 0.8 | 43.6 | 1.8 |
| 11 1 −3 | 1.6059 | 57.33 | 4 | 647.7 | 4.2 | 62.8 | 3.8 |
| 9 1 3 | 1.6014 | 57.50 | 4 | 614.2 | 3.8 | 58.4 | 3.2 |
| 4 6 −4 | 1.5988 | 57.61 | 4 | 435.8 | 1.9 | 47.6 | 2.2 |
| 5 3 5 | 1.5939 | 57.80 | 4 | 453.7 | 2.0 | 58.9 | 3.3 |
| 5 5 −5 | 1.5869 | 58.08 | 4 | 381.2 | 1.4 | 71.7 | 4.8 |
| 4 4 −6 | 1.5859 | 58.12 | 4 | 599.3 | 3.5 | 85.9 | 6.9 |
| 0 4 6 | 1.5841 | 58.19 | 4 | 528.6 | 2.7 | 76.5 | 5.5 |
| 2 6 4 | 1.5721 | 58.68 | 4 | 364.8 | 1.3 | 61.8 | 3.5 |
| 1 7 −3 | 1.5717 | 58.70 | 4 | 1124.5 | 12.1 | 159.8 | 23.5 |
| 5 7 −1 | 1.5588 | 59.23 | 4 | 349.1 | 1.1 | 61.9 | 3.5 |
| 10 4 −2 | 1.5573 | 59.29 | 4 | 173.0 | 0.3 | 40.6 | 1.5 |
| 8 2 −6 | 1.5529 | 59.48 | 4 | 1191.1 | 13.1 | 164.0 | 24.3 |
| 6 6 2 | 1.5485 | 59.66 | 4 | 646.9 | 3.8 | 73.8 | 4.9 |
| 3 7 −3 | 1.5483 | 59.67 | 4 | 478.1 | 2.1 | 88.7 | 7.1 |
| 4 2 6 | 1.5480 | 59.68 | 4 | 1195.0 | 13.1 | 164.6 | 24.4 |
| 1 7 3 | 1.5475 | 59.70 | 4 | 385.9 | 1.4 | 76.0 | 5.2 |
| 9 3 −5 | 1.5426 | 59.92 | 4 | 226.0 | 0.5 | 51.4 | 2.4 |
| 10 4 0 | 1.5381 | 60.11 | 4 | 713.7 | 4.6 | 101.3 | 9.1 |
| 8 2 4 | 1.5356 | 60.22 | 4 | 420.7 | 1.6 | 46.4 | 1.9 |
| 3 5 5 | 1.5215 | 60.83 | 4 | 628.7 | 3.5 | 107.5 | 10.1 |
| 6 4 −6 | 1.5166 | 61.05 | 4 | 1005.4 | 8.8 | 164.5 | 23.5 |
| 7 1 5 | 1.5159 | 61.08 | 4 | 354.3 | 1.1 | 70.5 | 4.3 |
| 2 4 6 | 1.5136 | 61.19 | 4 | 921.9 | 7.4 | 152.7 | 20.2 |
| 6 6 −4 | 1.5130 | 61.21 | 4 | 452.3 | 1.8 | 74.6 | 4.8 |
| 0 8 0 | 1.5098 | 61.35 | 2 | 795.2 | 2.7 | 133.0 | 7.6 |
| 11 3 −3 | 1.5032 | 61.66 | 4 | 1374.6 | 16.1 | 219.0 | 41.0 |
| 1 3 −7 | 1.5023 | 61.69 | 4 | 384.0 | 1.3 | 47.1 | 1.9 |
| 9 3 3 | 1.4994 | 61.83 | 4 | 1345.0 | 15.4 | 214.9 | 39.4 |
| 8 6 0 | 1.4956 | 62.00 | 4 | 578.4 | 2.8 | 105.2 | 9.4 |
| 7 1 −7 | 1.4918 | 62.17 | 4 | 224.3 | 0.4 | 43.9 | 1.6 |
| 12 0 0 | 1.4895 | 62.28 | 2 | 1572.9 | 10.3 | 249.0 | 26.1 |
| 2 8 0 | 1.4887 | 62.32 | 4 | 376.5 | 1.2 | 48.2 | 2.0 |
| 9 5 1 | 1.4873 | 62.38 | 4 | 592.0 | 2.9 | 92.6 | 7.2 |
| 5 7 −3 | 1.4834 | 62.57 | 4 | 534.8 | 2.4 | 70.8 | 4.2 |
| 3 7 3 | 1.4819 | 62.64 | 4 | 500.8 | 2.1 | 66.0 | 3.6 |
| 4 6 4 | 1.4757 | 62.93 | 4 | 470.3 | 1.8 | 54.8 | 2.5 |
| 0 8 2 | 1.4575 | 63.81 | 4 | 814.1 | 5.2 | 127.9 | 13.3 |
| 3 1 7 | 1.4544 | 63.96 | 4 | 540.2 | 2.3 | 78.2 | 5.0 |
| 1 3 7 | 1.4543 | 63.97 | 4 | 502.1 | 2.0 | 60.0 | 2.9 |
| 10 0 −6 | 1.4518 | 64.09 | 2 | 975.3 | 3.7 | 163.9 | 10.9 |
| 2 8 −2 | 1.4513 | 64.12 | 4 | 223.3 | 0.4 | 46.9 | 1.8 |
| 6 0 6 | 1.4464 | 64.36 | 2 | 900.4 | 3.2 | 153.2 | 9.4 |
| 12 2 0 | 1.4461 | 64.37 | 4 | 140.2 | 0.2 | 45.9 | 1.7 |
| 4 8 0 | 1.4304 | 65.17 | 4 | 524.1 | 2.1 | 54.8 | 2.4 |
| 2 8 2 | 1.4260 | 65.39 | 4 | 318.4 | 0.8 | 60.9 | 2.9 |
| 10 4 2 | 1.4181 | 65.80 | 4 | 334.6 | 0.8 | 65.2 | 3.3 |
| 7 3 −7 | 1.4084 | 66.32 | 4 | 689.5 | 3.5 | 88.2 | 6.0 |
| 8 4 4 | 1.4053 | 66.48 | 4 | 416.1 | 1.3 | 48.1 | 1.8 |
| 8 6 −4 | 1.4037 | 66.56 | 4 | 620.5 | 2.8 | 78.1 | 4.7 |
| 0 0 8 | 1.3955 | 67.01 | 2 | 237.1 | 0.2 | 58.1 | 1.3 |
| 7 7 −3 | 1.3910 | 67.26 | 4 | 612.4 | 2.7 | 111.1 | 9.3 |
| 5 7 3 | 1.3892 | 67.35 | 4 | 656.4 | 3.0 | 117.4 | 10.4 |
| 4 2 −8 | 1.3827 | 67.71 | 4 | 162.6 | 0.2 | 46.8 | 1.6 |
| 3 3 7 | 1.3767 | 68.04 | 4 | 423.9 | 1.2 | 68.2 | 3.5 |
| 9 5 −5 | 1.3737 | 68.22 | 4 | 281.0 | 0.5 | 60.0 | 2.7 |
| 3 7 −5 | 1.3700 | 68.42 | 4 | 560.4 | 2.1 | 74.1 | 4.1 |
| 4 6 −6 | 1.3675 | 68.57 | 4 | 529.8 | 1.9 | 72.7 | 3.9 |
| 11 5 −1 | 1.3674 | 68.57 | 4 | 628.4 | 2.7 | 100.6 | 7.5 |
| 0 6 6 | 1.3664 | 68.63 | 4 | 664.2 | 3.0 | 92.6 | 6.3 |
| 0 2 8 | 1.3597 | 69.02 | 4 | 286.6 | 0.6 | 65.4 | 3.1 |
| 1 7 5 | 1.3482 | 69.69 | 4 | 340.7 | 0.8 | 42.3 | 1.3 |
| 6 8 0 | 1.3467 | 69.78 | 4 | 339.6 | 0.8 | 54.4 | 2.1 |
| 11 5 −3 | 1.3456 | 69.84 | 4 | 786.1 | 4.0 | 139.9 | 14.1 |
| 1 5 −7 | 1.3450 | 69.88 | 4 | 525.0 | 1.8 | 87.0 | 5.4 |
| 10 2 4 | 1.3438 | 69.95 | 4 | 312.0 | 0.6 | 49.3 | 1.7 |

### Ordering F2-6

DFT's static cell, in C2, has a = 18.157, b = 11.957 and c = 11.563 Å, with α = 90.0°, β = 102.4° and γ = 90.0°. The thermal strain comes from the learned potential's phonons in twelve strained cells. To first order it is the elastic compliance times Σ E·γ/V, where E is a mode's energy with its zero-point part, γ its Grüneisen tensor and V the volume. At 300 K that gives 0.52%, 0.25% and 0.31% along a, b and c. The cell then has a = 18.251, b = 11.987 and c = 11.599 Å, with α = 90.0°, β = 102.4° and γ = 90.0°, which is 1.1% larger in volume. The fractional coordinates are left as DFT's.

#### Thermal motion

An atom of mass m has U = Σ E·e·e*/(m·ω²), averaged over the mesh's wave vectors and summed over the branches, where E is a mode's energy with its zero-point part and e the atom's part of its eigenvector. These come from the learned potential's harmonic phonons, on a mesh of 8×8×6. A finite mesh misses a little of the longest waves' motion. At 300 K the distinct sites have the following, in Å², with B = 8π²U for the mean.

| Element and Wyckoff letter | x | y | z | Least U | Middle | Greatest | Mean U | B |
| --- | --- | --- | --- | --- | --- | --- | --- | --- |
| Ge c | 0.2519 | 0.8860 | 0.7507 | 0.0069 | 0.0094 | 0.0103 | 0.0089 | 0.70 |
| Ge c | 0.4985 | 0.3886 | 0.1577 | 0.0081 | 0.0088 | 0.0108 | 0.0092 | 0.73 |
| Ge a | 0.5000 | 0.8675 | 0.0000 | 0.0069 | 0.0101 | 0.0108 | 0.0093 | 0.73 |
| Ge b | 0.5000 | 0.3608 | 0.5000 | 0.0070 | 0.0097 | 0.0112 | 0.0093 | 0.74 |
| Lu c | 0.2536 | 0.1954 | 0.4185 | 0.0084 | 0.0086 | 0.0089 | 0.0086 | 0.68 |
| Lu c | 0.5038 | 0.5536 | 0.6624 | 0.0081 | 0.0088 | 0.0089 | 0.0086 | 0.68 |
| Lu c | 0.8443 | 0.9749 | 0.4630 | 0.0076 | 0.0090 | 0.0101 | 0.0089 | 0.70 |
| Lu c | 0.5945 | 0.7749 | 0.2123 | 0.0076 | 0.0090 | 0.0106 | 0.0090 | 0.71 |
| Lu c | 0.4050 | 0.7632 | 0.1514 | 0.0073 | 0.0097 | 0.0108 | 0.0093 | 0.73 |
| Lu c | 0.6550 | 0.9845 | 0.4048 | 0.0072 | 0.0095 | 0.0102 | 0.0090 | 0.71 |
| Lu c | 0.2514 | 0.1551 | 0.7520 | 0.0090 | 0.0091 | 0.0098 | 0.0093 | 0.73 |
| Lu a | 0.5000 | 0.5797 | 0.0000 | 0.0082 | 0.0091 | 0.0114 | 0.0096 | 0.76 |
| Lu c | 0.3497 | 0.9993 | 0.2847 | 0.0077 | 0.0080 | 0.0091 | 0.0083 | 0.65 |
| Lu c | 0.5996 | 0.7488 | 0.5342 | 0.0076 | 0.0082 | 0.0095 | 0.0084 | 0.66 |
| Lu c | 0.1509 | 0.0028 | 0.2198 | 0.0077 | 0.0080 | 0.0088 | 0.0081 | 0.64 |
| Lu c | 0.2468 | 0.1960 | 0.0808 | 0.0082 | 0.0085 | 0.0090 | 0.0085 | 0.67 |
| Lu c | 0.5954 | 0.2647 | 0.3486 | 0.0073 | 0.0093 | 0.0108 | 0.0091 | 0.72 |
| Lu c | 0.4028 | 0.2715 | 0.2864 | 0.0075 | 0.0086 | 0.0117 | 0.0093 | 0.73 |
| Lu c | 0.5050 | 0.0572 | 0.1679 | 0.0086 | 0.0090 | 0.0099 | 0.0092 | 0.72 |
| Lu c | 0.3460 | 0.9789 | 0.9657 | 0.0073 | 0.0096 | 0.0102 | 0.0091 | 0.71 |
| Lu c | 0.1555 | 0.9829 | 0.9000 | 0.0066 | 0.0097 | 0.0104 | 0.0089 | 0.70 |
| Lu b | 0.5000 | 0.0971 | 0.5000 | 0.0091 | 0.0093 | 0.0102 | 0.0095 | 0.75 |
| Lu c | 0.5972 | 0.2602 | 0.0344 | 0.0074 | 0.0089 | 0.0096 | 0.0086 | 0.68 |
| Au c | 0.5001 | 0.8877 | 0.3588 | 0.0087 | 0.0092 | 0.0124 | 0.0101 | 0.80 |
| Au c | 0.7500 | 0.8617 | 0.6097 | 0.0084 | 0.0089 | 0.0118 | 0.0097 | 0.77 |
| Au c | 0.2496 | 0.8654 | 0.1087 | 0.0082 | 0.0092 | 0.0116 | 0.0097 | 0.76 |

| T (K) | Mean U of Ge | Mean U of Lu | Mean U of Au |
| --- | --- | --- | --- |
| 0 | 0.0019 | 0.0013 | 0.0013 |
| 100 | 0.0035 | 0.0032 | 0.0035 |
| 200 | 0.0062 | 0.0060 | 0.0066 |
| 300 | 0.0091 | 0.0089 | 0.0098 |
| 400 | 0.0121 | 0.0118 | 0.0131 |
| 600 | 0.0180 | 0.0176 | 0.0196 |
| 900 | 0.0269 | 0.0264 | 0.0293 |

#### The strongest X-ray line, worked through

For 6 2 0, d = 2.6615 Å, so 2θ = 33.65° and sin θ/λ = 0.1879 per Å. Each element's sum is over its atoms in the calculated cell of 48, and holds their phases and thermal factors.

| Element | f (electrons) | Sum, real part | Imaginary part |
| --- | --- | --- | --- |
| Ge | 26.00 | −0.199 | −1.919 |
| Lu | 60.90 | 27.688 | 0.069 |
| Au | 68.27 | 0.866 | 1.933 |

Adding f times each sum gives |F| = 1742.1 electrons. The line's strength is |F|² times the number of equivalent reflections, 4, times the Lorentz and polarisation factor (1 + cos²2θ)/(sin²θ·cos θ) = 21.1. Neutrons have the same form without the factor 1 + cos²2θ.

#### Lines

From 2θ = 3.1° to 70°, 153 distinct reflections reach 1% of the strongest for X-rays or for neutrons. These are the 150 strongest. Reflections that overlap are listed apart.

| h k l | d (Å) | 2θ (°) | Equivalents | X-ray F (electrons) | X-ray strength (strongest = 100) | Neutron F (fm) | Neutron strength (strongest = 100) |
| --- | --- | --- | --- | --- | --- | --- | --- |
| 0 0 1 | 11.3267 | 7.80 | 2 | 70.1 | 1.6 | 1.2 | 0.0 |
| 1 1 0 | 9.9466 | 8.88 | 4 | 80.0 | 3.3 | 2.4 | 0.2 |
| 2 0 0 | 8.9111 | 9.92 | 2 | 93.5 | 1.8 | 1.0 | 0.0 |
| 1 1 −1 | 7.9637 | 11.10 | 4 | 164.5 | 8.9 | 1.1 | 0.0 |
| 0 2 0 | 5.9935 | 14.77 | 2 | 306.6 | 8.7 | 59.2 | 20.5 |
| 3 1 0 | 5.3229 | 16.64 | 4 | 86.7 | 1.1 | 1.9 | 0.0 |
| 3 1 1 | 4.4950 | 19.73 | 4 | 123.3 | 1.5 | 2.6 | 0.0 |
| 4 0 0 | 4.4556 | 19.91 | 2 | 214.4 | 2.3 | 50.3 | 8.2 |
| 2 2 −2 | 3.9818 | 22.31 | 4 | 155.5 | 1.9 | 1.1 | 0.0 |
| 1 1 −3 | 3.6797 | 24.17 | 4 | 281.9 | 5.3 | 29.6 | 3.9 |
| 4 2 0 | 3.5758 | 24.88 | 4 | 148.9 | 1.4 | 10.0 | 0.4 |
| 4 2 −2 | 3.2913 | 27.07 | 4 | 112.6 | 0.7 | 16.9 | 1.0 |
| 5 1 1 | 3.0989 | 28.79 | 4 | 198.0 | 1.8 | 23.6 | 1.8 |
| 3 3 1 | 3.0836 | 28.93 | 4 | 394.8 | 7.1 | 29.8 | 2.8 |
| 0 4 0 | 2.9968 | 29.79 | 2 | 738.7 | 11.7 | 59.5 | 5.3 |
| 6 0 −2 | 2.9000 | 30.81 | 2 | 218.9 | 1.0 | 41.4 | 2.4 |
| 5 1 −3 | 2.8421 | 31.45 | 4 | 1340.8 | 68.5 | 157.2 | 67.0 |
| 2 4 0 | 2.8404 | 31.47 | 4 | 718.1 | 19.6 | 86.1 | 20.0 |
| 3 1 3 | 2.8323 | 31.56 | 4 | 1322.2 | 66.2 | 155.2 | 64.8 |
| 4 2 2 | 2.8120 | 31.80 | 4 | 269.6 | 2.7 | 35.2 | 3.3 |
| 1 3 −3 | 2.7785 | 32.19 | 4 | 1561.8 | 88.5 | 181.1 | 85.0 |
| 5 3 −1 | 2.6874 | 33.31 | 4 | 453.7 | 6.9 | 37.6 | 3.4 |
| 4 0 −4 | 2.6637 | 33.62 | 2 | 364.5 | 2.2 | 27.2 | 0.9 |
| 6 2 0 | 2.6615 | 33.65 | 4 | 1742.1 | 100.0 | 204.6 | 100.0 |
| 3 3 −3 | 2.6546 | 33.74 | 4 | 1304.9 | 55.8 | 181.4 | 78.2 |
| 1 3 3 | 2.6506 | 33.79 | 4 | 1348.3 | 59.4 | 186.5 | 82.4 |
| 0 4 2 | 2.6488 | 33.81 | 4 | 279.9 | 2.6 | 27.1 | 1.7 |
| 2 4 −2 | 2.6119 | 34.31 | 4 | 291.3 | 2.7 | 50.3 | 5.8 |
| 2 2 −4 | 2.5988 | 34.48 | 4 | 522.8 | 8.5 | 64.5 | 9.5 |
| 0 2 4 | 2.5603 | 35.02 | 4 | 341.7 | 3.5 | 25.3 | 1.4 |
| 4 4 0 | 2.4866 | 36.09 | 4 | 1550.1 | 67.9 | 212.2 | 94.5 |
| 2 4 2 | 2.4719 | 36.31 | 4 | 205.4 | 1.2 | 40.7 | 3.4 |
| 4 2 −4 | 2.4342 | 36.90 | 4 | 372.0 | 3.7 | 29.4 | 1.7 |
| 4 4 −2 | 2.3848 | 37.69 | 4 | 200.9 | 1.0 | 31.7 | 2.0 |
| 5 3 −3 | 2.3605 | 38.09 | 4 | 488.6 | 6.0 | 61.3 | 7.2 |
| 3 3 3 | 2.3549 | 38.19 | 4 | 483.6 | 5.8 | 60.7 | 7.0 |
| 1 5 −1 | 2.3389 | 38.46 | 4 | 205.5 | 1.0 | 10.2 | 0.2 |
| 7 1 −3 | 2.3153 | 38.87 | 4 | 1131.8 | 30.8 | 165.7 | 50.4 |
| 1 5 1 | 2.3121 | 38.92 | 4 | 459.9 | 5.1 | 64.0 | 7.5 |
| 5 1 3 | 2.3073 | 39.01 | 4 | 1129.2 | 30.4 | 165.4 | 49.9 |
| 1 1 −5 | 2.2686 | 39.70 | 4 | 513.5 | 6.0 | 79.8 | 11.3 |
| 6 2 2 | 2.2475 | 40.09 | 4 | 95.5 | 0.2 | 28.2 | 1.4 |
| 3 1 −5 | 2.2465 | 40.11 | 4 | 176.5 | 0.7 | 24.4 | 1.0 |
| 8 0 0 | 2.2278 | 40.46 | 2 | 1369.2 | 20.6 | 196.1 | 32.8 |
| 3 5 −1 | 2.2156 | 40.69 | 4 | 469.4 | 4.8 | 65.8 | 7.3 |
| 4 0 4 | 2.1861 | 41.26 | 2 | 580.9 | 3.5 | 57.0 | 2.7 |
| 4 4 2 | 2.1823 | 41.34 | 4 | 176.3 | 0.7 | 28.8 | 1.4 |
| 5 1 −5 | 2.0981 | 43.08 | 4 | 99.7 | 0.2 | 28.8 | 1.3 |
| 8 2 0 | 2.0882 | 43.29 | 4 | 40.4 | 0.0 | 31.9 | 1.5 |
| 6 4 −2 | 2.0840 | 43.39 | 4 | 98.2 | 0.2 | 27.4 | 1.1 |
| 0 4 4 | 2.0582 | 43.96 | 4 | 273.5 | 1.4 | 19.8 | 0.6 |
| 4 2 4 | 2.0538 | 44.06 | 4 | 346.4 | 2.2 | 28.9 | 1.2 |
| 1 5 −3 | 2.0375 | 44.43 | 4 | 192.2 | 0.7 | 27.0 | 1.1 |
| 7 3 −3 | 2.0318 | 44.56 | 4 | 444.7 | 3.5 | 82.9 | 9.9 |
| 5 3 3 | 2.0265 | 44.68 | 4 | 430.2 | 3.3 | 81.0 | 9.4 |
| 1 3 −5 | 2.0001 | 45.30 | 4 | 96.6 | 0.2 | 28.7 | 1.2 |
| 0 6 0 | 1.9978 | 45.36 | 2 | 169.6 | 0.2 | 46.1 | 1.5 |
| 3 5 −3 | 1.9871 | 45.62 | 4 | 285.8 | 1.4 | 62.0 | 5.3 |
| 1 5 3 | 1.9854 | 45.66 | 4 | 290.9 | 1.4 | 62.7 | 5.4 |
| 8 0 −4 | 1.9691 | 46.06 | 2 | 502.3 | 2.1 | 48.5 | 1.6 |
| 2 6 0 | 1.9494 | 46.55 | 4 | 910.4 | 13.3 | 112.4 | 16.9 |
| 2 4 4 | 1.9399 | 46.79 | 4 | 189.8 | 0.6 | 29.8 | 1.2 |
| 2 0 −6 | 1.9332 | 46.96 | 2 | 2100.9 | 34.7 | 297.9 | 58.4 |
| 9 1 −3 | 1.9087 | 47.60 | 4 | 440.2 | 3.0 | 57.0 | 4.2 |
| 7 1 3 | 1.9028 | 47.76 | 4 | 467.0 | 3.3 | 60.3 | 4.6 |
| 6 4 2 | 1.8848 | 48.24 | 4 | 102.6 | 0.2 | 29.3 | 1.1 |
| 5 5 −3 | 1.8543 | 49.09 | 4 | 600.3 | 5.1 | 74.2 | 6.7 |
| 3 5 3 | 1.8516 | 49.17 | 4 | 559.1 | 4.4 | 68.6 | 5.7 |
| 2 2 −6 | 1.8398 | 49.50 | 4 | 40.4 | 0.0 | 32.8 | 1.3 |
| 4 6 0 | 1.8230 | 49.99 | 4 | 1146.9 | 17.9 | 174.5 | 36.0 |
| 8 4 0 | 1.7879 | 51.04 | 4 | 350.1 | 1.6 | 71.6 | 5.9 |
| 2 0 6 | 1.7711 | 51.56 | 2 | 130.0 | 0.1 | 44.9 | 1.1 |
| 4 4 4 | 1.7661 | 51.72 | 4 | 244.9 | 0.8 | 46.3 | 2.4 |
| 7 5 −1 | 1.7647 | 51.76 | 4 | 199.6 | 0.5 | 33.9 | 1.3 |
| 9 3 −3 | 1.7403 | 52.54 | 4 | 453.0 | 2.5 | 57.8 | 3.6 |
| 7 3 3 | 1.7358 | 52.69 | 4 | 448.9 | 2.4 | 57.4 | 3.6 |
| 7 3 −5 | 1.7225 | 53.13 | 4 | 458.6 | 2.5 | 56.4 | 3.4 |
| 10 2 0 | 1.7083 | 53.60 | 4 | 730.6 | 6.2 | 98.9 | 10.3 |
| 7 5 −3 | 1.6817 | 54.52 | 4 | 1020.7 | 11.7 | 112.5 | 13.0 |
| 5 5 3 | 1.6787 | 54.63 | 4 | 1019.2 | 11.6 | 112.5 | 13.0 |
| 6 6 0 | 1.6578 | 55.38 | 4 | 361.4 | 1.4 | 53.0 | 2.8 |
| 3 5 −5 | 1.6548 | 55.48 | 4 | 253.9 | 0.7 | 42.5 | 1.8 |
| 8 4 −4 | 1.6457 | 55.82 | 4 | 136.4 | 0.2 | 32.9 | 1.1 |
| 6 6 −2 | 1.6452 | 55.84 | 4 | 498.3 | 2.6 | 53.5 | 2.8 |
| 3 1 −7 | 1.6387 | 56.08 | 4 | 580.9 | 3.5 | 64.7 | 4.1 |
| 0 6 4 | 1.6324 | 56.31 | 4 | 483.6 | 2.4 | 52.2 | 2.7 |
| 2 4 −6 | 1.6245 | 56.61 | 4 | 610.8 | 3.8 | 57.0 | 3.1 |
| 10 2 −4 | 1.6180 | 56.86 | 4 | 388.5 | 1.5 | 55.0 | 2.9 |
| 1 5 5 | 1.6165 | 56.92 | 4 | 253.1 | 0.7 | 42.5 | 1.7 |
| 3 7 1 | 1.6147 | 56.99 | 4 | 294.4 | 0.9 | 54.1 | 2.8 |
| 11 1 −3 | 1.6062 | 57.32 | 4 | 642.7 | 4.1 | 61.4 | 3.6 |
| 5 3 5 | 1.6022 | 57.47 | 4 | 379.9 | 1.4 | 47.6 | 2.1 |
| 9 1 3 | 1.6018 | 57.49 | 4 | 634.0 | 4.0 | 60.5 | 3.5 |
| 4 4 −6 | 1.5990 | 57.60 | 4 | 628.7 | 3.9 | 88.8 | 7.4 |
| 4 6 −4 | 1.5983 | 57.63 | 4 | 394.6 | 1.5 | 39.9 | 1.5 |
| 0 4 6 | 1.5973 | 57.67 | 4 | 568.9 | 3.2 | 80.9 | 6.2 |
| 5 5 −5 | 1.5927 | 57.85 | 4 | 269.1 | 0.7 | 52.2 | 2.5 |
| 2 6 4 | 1.5715 | 58.70 | 4 | 320.8 | 1.0 | 53.2 | 2.6 |
| 8 2 −6 | 1.5666 | 58.91 | 4 | 1262.5 | 15.0 | 173.8 | 27.5 |
| 1 7 −3 | 1.5657 | 58.94 | 4 | 1252.3 | 14.7 | 178.1 | 28.8 |
| 4 2 6 | 1.5617 | 59.11 | 4 | 1271.2 | 15.1 | 175.1 | 27.7 |
| 9 3 −5 | 1.5496 | 59.62 | 4 | 219.4 | 0.4 | 45.7 | 1.9 |
| 5 7 −1 | 1.5489 | 59.65 | 4 | 263.8 | 0.6 | 50.8 | 2.3 |
| 3 7 −3 | 1.5425 | 59.92 | 4 | 523.5 | 2.5 | 95.7 | 8.1 |
| 6 6 2 | 1.5418 | 59.95 | 4 | 529.9 | 2.5 | 59.0 | 3.1 |
| 1 7 3 | 1.5417 | 59.95 | 4 | 452.7 | 1.8 | 85.8 | 6.5 |
| 8 2 4 | 1.5387 | 60.08 | 4 | 370.5 | 1.2 | 37.6 | 1.2 |
| 10 4 0 | 1.5318 | 60.38 | 4 | 773.1 | 5.3 | 110.2 | 10.6 |
| 6 4 −6 | 1.5277 | 60.56 | 4 | 1063.5 | 10.0 | 175.1 | 26.8 |
| 3 5 5 | 1.5264 | 60.62 | 4 | 478.1 | 2.0 | 82.7 | 6.0 |
| 2 4 6 | 1.5247 | 60.69 | 4 | 1014.7 | 9.0 | 168.2 | 24.6 |
| 7 1 5 | 1.5236 | 60.74 | 4 | 269.1 | 0.6 | 54.6 | 2.6 |
| 1 3 −7 | 1.5201 | 60.89 | 4 | 301.2 | 0.8 | 36.9 | 1.2 |
| 6 6 −4 | 1.5121 | 61.25 | 4 | 393.7 | 1.3 | 63.6 | 3.5 |
| 7 1 −7 | 1.5100 | 61.34 | 4 | 167.5 | 0.2 | 37.4 | 1.2 |
| 11 3 −3 | 1.5020 | 61.71 | 4 | 1397.6 | 16.5 | 223.0 | 42.2 |
| 0 8 0 | 1.4984 | 61.87 | 2 | 774.9 | 2.5 | 131.3 | 7.3 |
| 9 3 3 | 1.4983 | 61.87 | 4 | 1384.5 | 16.1 | 221.1 | 41.3 |
| 8 6 0 | 1.4874 | 62.38 | 4 | 617.2 | 3.1 | 111.0 | 10.3 |
| 12 0 0 | 1.4852 | 62.48 | 2 | 1593.5 | 10.5 | 252.0 | 26.4 |
| 9 5 1 | 1.4809 | 62.69 | 4 | 498.6 | 2.0 | 78.8 | 5.1 |
| 5 7 −3 | 1.4779 | 62.83 | 4 | 514.0 | 2.1 | 68.0 | 3.8 |
| 2 8 0 | 1.4776 | 62.84 | 4 | 364.4 | 1.1 | 45.3 | 1.7 |
| 3 7 3 | 1.4765 | 62.89 | 4 | 496.8 | 2.0 | 65.5 | 3.5 |
| 4 6 4 | 1.4748 | 62.98 | 4 | 429.3 | 1.5 | 47.4 | 1.8 |
| 3 1 7 | 1.4711 | 63.15 | 4 | 417.9 | 1.4 | 60.5 | 3.0 |
| 1 3 7 | 1.4702 | 63.20 | 4 | 506.2 | 2.1 | 58.3 | 2.8 |
| 10 0 −6 | 1.4628 | 63.55 | 2 | 991.2 | 3.9 | 168.7 | 11.6 |
| 6 0 6 | 1.4574 | 63.81 | 2 | 965.1 | 3.7 | 164.8 | 11.0 |
| 0 8 2 | 1.4485 | 64.25 | 4 | 684.9 | 3.6 | 110.3 | 9.7 |
| 12 2 0 | 1.4416 | 64.60 | 4 | 141.6 | 0.2 | 46.0 | 1.7 |
| 7 3 −7 | 1.4224 | 65.58 | 4 | 641.5 | 3.0 | 78.5 | 4.8 |
| 4 8 0 | 1.4202 | 65.69 | 4 | 598.8 | 2.6 | 64.8 | 3.3 |
| 2 8 2 | 1.4175 | 65.84 | 4 | 233.0 | 0.4 | 47.4 | 1.7 |
| 10 4 2 | 1.4141 | 66.01 | 4 | 262.6 | 0.5 | 53.8 | 2.2 |
| 2 2 −8 | 1.4070 | 66.39 | 4 | 278.0 | 0.6 | 37.5 | 1.1 |
| 8 4 4 | 1.4060 | 66.44 | 4 | 369.6 | 1.0 | 40.1 | 1.2 |
| 8 6 −4 | 1.4024 | 66.63 | 4 | 549.4 | 2.2 | 65.8 | 3.3 |
| 3 3 7 | 1.3898 | 67.32 | 4 | 368.3 | 1.0 | 58.0 | 2.5 |
| 2 6 −6 | 1.3893 | 67.35 | 4 | 106.2 | 0.1 | 40.1 | 1.2 |
| 7 7 −3 | 1.3859 | 67.53 | 4 | 651.6 | 3.0 | 118.0 | 10.4 |
| 5 7 3 | 1.3842 | 67.63 | 4 | 682.3 | 3.2 | 122.3 | 11.1 |
| 0 2 8 | 1.3779 | 67.98 | 4 | 218.8 | 0.3 | 48.8 | 1.8 |
| 9 5 −5 | 1.3765 | 68.06 | 4 | 195.1 | 0.3 | 43.0 | 1.4 |
| 4 6 −6 | 1.3732 | 68.24 | 4 | 614.8 | 2.6 | 86.6 | 5.5 |
| 0 6 6 | 1.3721 | 68.30 | 4 | 701.9 | 3.4 | 99.5 | 7.3 |
| 3 7 −5 | 1.3708 | 68.38 | 4 | 406.8 | 1.1 | 49.4 | 1.8 |
| 11 5 −1 | 1.3618 | 68.90 | 4 | 517.3 | 1.8 | 83.3 | 5.0 |
| 1 5 −7 | 1.3557 | 69.25 | 4 | 457.9 | 1.4 | 75.5 | 4.1 |
| 10 2 4 | 1.3450 | 69.88 | 4 | 257.3 | 0.4 | 39.9 | 1.1 |

### Limits

Texture, absorption, anomalous scattering and diffuse scattering are left out. Each ordering is periodic, so lines that come only from its order would be weaker, broader or absent in a disordered sample.

## Local structure and the atoms' vibrations of polymorph F2

The phonons here are calculated in the learned interatomic potential that was used for the structure search.

Total scattering and X-ray absorption fine structure see distances between atoms, blurred by vibration. Neighbours tend to move together, so the blur is less than their separate motions would give. For two atoms joined by the unit vector d, the mean square relative displacement is σ² = d·U₁·d + d·U₂·d − 2⟨(d·u₁)(d·u₂)⟩, where U is an atom's own mean square displacement and the last term is summed over all the phonons with their phases.

Polymorph F2 is an ensemble of orderings. This covers ordering F2-1 (C2, 48 atoms) and ordering F2-6 (C2, 48 atoms), which stand for 85% and 15% of its weight at 300 K, each for itself and for any uncalculated orderings that are assigned to it.

### Ordering F2-1

The phonons are the learned potential's, from a supercell of 1584 atoms and a mesh of 8×8×6 wave vectors. Distances are those of its static structure, with no thermal expansion.

#### Near contacts

Each row is a set of contacts that symmetry makes equal, in the first shell of its two elements. Two elements are listed if their shortest distance is within 1.25 times the larger of their nearest-neighbour distances. A shell ends at the widest gap in their distances that begins within 1.35 times the shortest. σ² is in Å². The last column is the share of the two atoms' separate motion at 300 K that their moving together removes.

| Pair | Length (Å) | In the primitive cell | σ² at 20 K | σ² at 100 K | σ² at 200 K | σ² at 300 K | σ² at 450 K | σ² at 600 K | Correlation |
| --- | --- | --- | --- | --- | --- | --- | --- | --- | --- |
| Lu–Ge | 2.897 | 2 | 0.0022 | 0.0030 | 0.0049 | 0.0071 | 0.0104 | 0.0137 | 58% |
| Lu–Ge | 2.899 | 2 | 0.0022 | 0.0030 | 0.0050 | 0.0071 | 0.0104 | 0.0138 | 57% |
| Lu–Ge | 2.911 | 2 | 0.0023 | 0.0032 | 0.0053 | 0.0076 | 0.0112 | 0.0148 | 55% |
| Lu–Ge | 2.916 | 2 | 0.0023 | 0.0031 | 0.0052 | 0.0075 | 0.0110 | 0.0146 | 56% |
| Lu–Ge | 2.919 | 2 | 0.0023 | 0.0031 | 0.0052 | 0.0074 | 0.0109 | 0.0145 | 56% |
| Lu–Ge | 2.945 | 2 | 0.0023 | 0.0032 | 0.0054 | 0.0078 | 0.0115 | 0.0152 | 54% |
| Lu–Ge | 2.948 | 2 | 0.0024 | 0.0035 | 0.0058 | 0.0084 | 0.0125 | 0.0165 | 53% |
| Lu–Ge | 2.948 | 2 | 0.0024 | 0.0034 | 0.0056 | 0.0082 | 0.0120 | 0.0159 | 52% |
| Lu–Ge | 2.954 | 2 | 0.0024 | 0.0034 | 0.0058 | 0.0084 | 0.0124 | 0.0164 | 49% |
| Lu–Ge | 2.958 | 2 | 0.0024 | 0.0034 | 0.0057 | 0.0082 | 0.0121 | 0.0160 | 52% |
| Lu–Ge | 2.963 | 2 | 0.0024 | 0.0035 | 0.0060 | 0.0087 | 0.0128 | 0.0170 | 52% |
| Lu–Ge | 2.964 | 2 | 0.0024 | 0.0035 | 0.0059 | 0.0086 | 0.0127 | 0.0168 | 48% |
| Lu–Ge | 2.968 | 2 | 0.0024 | 0.0036 | 0.0060 | 0.0087 | 0.0129 | 0.0171 | 51% |
| Lu–Ge | 2.975 | 2 | 0.0025 | 0.0036 | 0.0061 | 0.0088 | 0.0130 | 0.0172 | 50% |
| Lu–Ge | 2.978 | 2 | 0.0025 | 0.0036 | 0.0061 | 0.0089 | 0.0131 | 0.0173 | 47% |
| Lu–Ge | 2.979 | 2 | 0.0026 | 0.0039 | 0.0067 | 0.0098 | 0.0145 | 0.0192 | 49% |
| Lu–Ge | 2.985 | 2 | 0.0025 | 0.0036 | 0.0062 | 0.0089 | 0.0131 | 0.0174 | 41% |
| Lu–Ge | 3.000 | 2 | 0.0027 | 0.0041 | 0.0071 | 0.0103 | 0.0153 | 0.0203 | 46% |
| Lu–Ge | 3.004 | 2 | 0.0026 | 0.0040 | 0.0068 | 0.0099 | 0.0147 | 0.0195 | 48% |
| Lu–Ge | 3.019 | 2 | 0.0026 | 0.0040 | 0.0069 | 0.0101 | 0.0149 | 0.0197 | 39% |
| Lu–Ge | 3.084 | 2 | 0.0029 | 0.0050 | 0.0089 | 0.0130 | 0.0193 | 0.0256 | 29% |
| Lu–Ge | 3.099 | 2 | 0.0030 | 0.0051 | 0.0090 | 0.0132 | 0.0196 | 0.0260 | 27% |
| Lu–Ge | 3.100 | 2 | 0.0030 | 0.0051 | 0.0092 | 0.0135 | 0.0200 | 0.0265 | 27% |
| Lu–Ge | 3.109 | 2 | 0.0030 | 0.0052 | 0.0093 | 0.0137 | 0.0203 | 0.0269 | 25% |
| Lu–Ge | 3.174 | 2 | 0.0032 | 0.0060 | 0.0109 | 0.0160 | 0.0238 | 0.0316 | 15% |
| Lu–Ge | 3.212 | 1 | 0.0032 | 0.0061 | 0.0111 | 0.0164 | 0.0243 | 0.0323 | 11% |
| Lu–Ge | 3.236 | 1 | 0.0032 | 0.0062 | 0.0113 | 0.0166 | 0.0247 | 0.0329 | 9% |
| Ge–Au | 3.132 | 2 | 0.0036 | 0.0080 | 0.0150 | 0.0222 | 0.0331 | 0.0441 | 0% |
| Lu–Lu | 3.361 | 2 | 0.0020 | 0.0034 | 0.0061 | 0.0089 | 0.0133 | 0.0176 | 46% |
| Lu–Lu | 3.366 | 2 | 0.0019 | 0.0033 | 0.0060 | 0.0088 | 0.0131 | 0.0175 | 50% |
| Lu–Lu | 3.372 | 2 | 0.0020 | 0.0037 | 0.0067 | 0.0098 | 0.0146 | 0.0194 | 41% |
| Lu–Lu | 3.375 | 2 | 0.0021 | 0.0037 | 0.0067 | 0.0098 | 0.0146 | 0.0194 | 39% |
| Lu–Lu | 3.376 | 2 | 0.0020 | 0.0034 | 0.0062 | 0.0091 | 0.0135 | 0.0179 | 42% |
| Lu–Lu | 3.377 | 2 | 0.0020 | 0.0036 | 0.0065 | 0.0096 | 0.0143 | 0.0190 | 41% |
| Lu–Lu | 3.381 | 2 | 0.0020 | 0.0036 | 0.0066 | 0.0098 | 0.0145 | 0.0193 | 40% |
| Lu–Lu | 3.381 | 2 | 0.0020 | 0.0034 | 0.0061 | 0.0090 | 0.0133 | 0.0177 | 45% |
| Lu–Lu | 3.382 | 2 | 0.0020 | 0.0035 | 0.0064 | 0.0095 | 0.0141 | 0.0187 | 49% |
| Lu–Lu | 3.385 | 2 | 0.0020 | 0.0035 | 0.0063 | 0.0093 | 0.0138 | 0.0183 | 48% |
| Lu–Lu | 3.386 | 2 | 0.0020 | 0.0034 | 0.0062 | 0.0091 | 0.0136 | 0.0180 | 43% |
| Lu–Lu | 3.388 | 2 | 0.0020 | 0.0036 | 0.0065 | 0.0096 | 0.0142 | 0.0189 | 43% |
| Lu–Lu | 3.394 | 2 | 0.0020 | 0.0036 | 0.0066 | 0.0098 | 0.0145 | 0.0193 | 38% |
| Lu–Lu | 3.398 | 2 | 0.0020 | 0.0037 | 0.0066 | 0.0098 | 0.0145 | 0.0193 | 41% |
| Lu–Lu | 3.399 | 2 | 0.0020 | 0.0036 | 0.0066 | 0.0096 | 0.0143 | 0.0190 | 40% |
| Lu–Lu | 3.405 | 2 | 0.0020 | 0.0036 | 0.0065 | 0.0096 | 0.0142 | 0.0189 | 45% |
| Lu–Lu | 3.407 | 2 | 0.0020 | 0.0037 | 0.0067 | 0.0098 | 0.0146 | 0.0194 | 44% |
| Lu–Lu | 3.413 | 2 | 0.0020 | 0.0037 | 0.0067 | 0.0098 | 0.0146 | 0.0194 | 44% |
| Lu–Lu | 3.414 | 2 | 0.0021 | 0.0038 | 0.0069 | 0.0102 | 0.0151 | 0.0201 | 38% |
| Lu–Lu | 3.417 | 2 | 0.0020 | 0.0035 | 0.0063 | 0.0093 | 0.0138 | 0.0184 | 46% |
| Lu–Lu | 3.419 | 2 | 0.0020 | 0.0035 | 0.0063 | 0.0092 | 0.0137 | 0.0183 | 45% |
| Lu–Lu | 3.423 | 2 | 0.0020 | 0.0036 | 0.0065 | 0.0096 | 0.0142 | 0.0189 | 41% |
| Lu–Lu | 3.427 | 2 | 0.0020 | 0.0036 | 0.0065 | 0.0096 | 0.0143 | 0.0189 | 43% |
| Lu–Lu | 3.432 | 2 | 0.0020 | 0.0035 | 0.0064 | 0.0093 | 0.0139 | 0.0185 | 43% |
| Lu–Lu | 3.432 | 2 | 0.0021 | 0.0037 | 0.0067 | 0.0099 | 0.0148 | 0.0196 | 39% |
| Lu–Lu | 3.433 | 2 | 0.0021 | 0.0038 | 0.0070 | 0.0103 | 0.0153 | 0.0204 | 35% |
| Lu–Lu | 3.439 | 2 | 0.0021 | 0.0039 | 0.0071 | 0.0104 | 0.0155 | 0.0206 | 38% |
| Lu–Lu | 3.440 | 2 | 0.0020 | 0.0035 | 0.0064 | 0.0094 | 0.0140 | 0.0186 | 42% |
| Lu–Lu | 3.442 | 2 | 0.0020 | 0.0036 | 0.0065 | 0.0095 | 0.0142 | 0.0189 | 39% |
| Lu–Lu | 3.442 | 2 | 0.0021 | 0.0039 | 0.0072 | 0.0106 | 0.0158 | 0.0211 | 37% |
| Lu–Lu | 3.446 | 2 | 0.0021 | 0.0037 | 0.0067 | 0.0099 | 0.0147 | 0.0195 | 39% |
| Lu–Lu | 3.449 | 2 | 0.0021 | 0.0039 | 0.0071 | 0.0104 | 0.0155 | 0.0207 | 37% |
| Lu–Lu | 3.450 | 2 | 0.0021 | 0.0038 | 0.0070 | 0.0102 | 0.0152 | 0.0202 | 39% |
| Lu–Lu | 3.454 | 2 | 0.0021 | 0.0038 | 0.0070 | 0.0103 | 0.0153 | 0.0204 | 36% |
| Lu–Lu | 3.455 | 2 | 0.0020 | 0.0037 | 0.0066 | 0.0098 | 0.0145 | 0.0193 | 38% |
| Lu–Lu | 3.457 | 2 | 0.0020 | 0.0036 | 0.0066 | 0.0097 | 0.0144 | 0.0191 | 39% |
| Lu–Lu | 3.459 | 2 | 0.0021 | 0.0038 | 0.0069 | 0.0102 | 0.0152 | 0.0202 | 39% |
| Lu–Lu | 3.461 | 2 | 0.0021 | 0.0040 | 0.0074 | 0.0109 | 0.0162 | 0.0215 | 40% |
| Lu–Lu | 3.465 | 2 | 0.0021 | 0.0039 | 0.0071 | 0.0104 | 0.0155 | 0.0206 | 39% |
| Lu–Lu | 3.466 | 2 | 0.0021 | 0.0037 | 0.0068 | 0.0100 | 0.0149 | 0.0198 | 38% |
| Lu–Lu | 3.474 | 2 | 0.0021 | 0.0040 | 0.0073 | 0.0107 | 0.0160 | 0.0213 | 39% |
| Lu–Lu | 3.476 | 2 | 0.0021 | 0.0037 | 0.0066 | 0.0098 | 0.0145 | 0.0193 | 37% |
| Lu–Lu | 3.479 | 2 | 0.0021 | 0.0040 | 0.0073 | 0.0107 | 0.0159 | 0.0212 | 36% |
| Lu–Lu | 3.480 | 2 | 0.0022 | 0.0042 | 0.0077 | 0.0113 | 0.0169 | 0.0225 | 39% |
| Lu–Lu | 3.484 | 2 | 0.0022 | 0.0041 | 0.0076 | 0.0112 | 0.0167 | 0.0221 | 38% |
| Lu–Lu | 3.491 | 2 | 0.0022 | 0.0041 | 0.0074 | 0.0110 | 0.0163 | 0.0217 | 38% |
| Lu–Lu | 3.493 | 1 | 0.0021 | 0.0038 | 0.0070 | 0.0103 | 0.0153 | 0.0203 | 37% |
| Lu–Lu | 3.496 | 2 | 0.0022 | 0.0042 | 0.0078 | 0.0115 | 0.0172 | 0.0228 | 35% |
| Lu–Lu | 3.507 | 2 | 0.0023 | 0.0043 | 0.0080 | 0.0118 | 0.0176 | 0.0234 | 34% |
| Lu–Lu | 3.508 | 2 | 0.0023 | 0.0044 | 0.0082 | 0.0121 | 0.0180 | 0.0239 | 36% |
| Lu–Lu | 3.510 | 2 | 0.0023 | 0.0044 | 0.0081 | 0.0120 | 0.0179 | 0.0238 | 39% |
| Lu–Lu | 3.511 | 2 | 0.0022 | 0.0042 | 0.0078 | 0.0115 | 0.0171 | 0.0227 | 35% |
| Lu–Lu | 3.516 | 2 | 0.0022 | 0.0040 | 0.0073 | 0.0108 | 0.0160 | 0.0213 | 37% |
| Lu–Lu | 3.521 | 2 | 0.0023 | 0.0045 | 0.0083 | 0.0123 | 0.0183 | 0.0244 | 32% |
| Lu–Lu | 3.527 | 2 | 0.0023 | 0.0044 | 0.0081 | 0.0120 | 0.0178 | 0.0237 | 33% |
| Lu–Lu | 3.530 | 2 | 0.0023 | 0.0044 | 0.0082 | 0.0121 | 0.0181 | 0.0240 | 33% |
| Lu–Lu | 3.530 | 2 | 0.0022 | 0.0042 | 0.0077 | 0.0114 | 0.0170 | 0.0226 | 38% |
| Lu–Lu | 3.530 | 2 | 0.0023 | 0.0045 | 0.0083 | 0.0123 | 0.0184 | 0.0244 | 36% |
| Lu–Lu | 3.536 | 2 | 0.0023 | 0.0046 | 0.0085 | 0.0125 | 0.0187 | 0.0248 | 34% |
| Lu–Lu | 3.538 | 2 | 0.0024 | 0.0046 | 0.0086 | 0.0127 | 0.0189 | 0.0251 | 35% |
| Lu–Lu | 3.539 | 2 | 0.0024 | 0.0047 | 0.0086 | 0.0128 | 0.0190 | 0.0253 | 33% |
| Lu–Lu | 3.543 | 2 | 0.0022 | 0.0042 | 0.0078 | 0.0115 | 0.0171 | 0.0228 | 37% |
| Lu–Lu | 3.544 | 2 | 0.0023 | 0.0045 | 0.0083 | 0.0122 | 0.0182 | 0.0242 | 34% |
| Lu–Lu | 3.545 | 2 | 0.0022 | 0.0042 | 0.0078 | 0.0115 | 0.0171 | 0.0228 | 35% |
| Lu–Lu | 3.547 | 2 | 0.0022 | 0.0042 | 0.0077 | 0.0113 | 0.0169 | 0.0225 | 36% |
| Lu–Lu | 3.551 | 2 | 0.0022 | 0.0043 | 0.0080 | 0.0117 | 0.0175 | 0.0233 | 35% |
| Lu–Lu | 3.557 | 2 | 0.0022 | 0.0044 | 0.0081 | 0.0120 | 0.0178 | 0.0237 | 34% |
| Lu–Lu | 3.558 | 2 | 0.0023 | 0.0044 | 0.0081 | 0.0120 | 0.0178 | 0.0237 | 34% |
| Lu–Lu | 3.562 | 2 | 0.0023 | 0.0044 | 0.0082 | 0.0120 | 0.0179 | 0.0239 | 32% |
| Lu–Lu | 3.562 | 2 | 0.0022 | 0.0044 | 0.0082 | 0.0121 | 0.0180 | 0.0240 | 26% |
| Lu–Lu | 3.564 | 1 | 0.0021 | 0.0040 | 0.0073 | 0.0108 | 0.0161 | 0.0214 | 31% |
| Lu–Lu | 3.567 | 2 | 0.0023 | 0.0047 | 0.0087 | 0.0129 | 0.0192 | 0.0255 | 29% |
| Lu–Lu | 3.568 | 2 | 0.0023 | 0.0044 | 0.0082 | 0.0121 | 0.0181 | 0.0240 | 31% |
| Lu–Lu | 3.573 | 2 | 0.0024 | 0.0048 | 0.0090 | 0.0133 | 0.0198 | 0.0264 | 30% |
| Lu–Lu | 3.589 | 2 | 0.0025 | 0.0052 | 0.0098 | 0.0145 | 0.0216 | 0.0287 | 31% |
| Lu–Lu | 3.599 | 2 | 0.0023 | 0.0046 | 0.0085 | 0.0125 | 0.0187 | 0.0248 | 29% |
| Lu–Lu | 3.620 | 2 | 0.0024 | 0.0048 | 0.0089 | 0.0131 | 0.0195 | 0.0260 | 27% |
| Lu–Lu | 3.622 | 2 | 0.0024 | 0.0047 | 0.0087 | 0.0129 | 0.0193 | 0.0256 | 26% |
| Lu–Lu | 3.631 | 2 | 0.0024 | 0.0048 | 0.0089 | 0.0131 | 0.0195 | 0.0260 | 28% |
| Lu–Lu | 3.713 | 2 | 0.0024 | 0.0050 | 0.0093 | 0.0138 | 0.0206 | 0.0274 | 21% |
| Lu–Lu | 3.730 | 2 | 0.0024 | 0.0049 | 0.0091 | 0.0134 | 0.0200 | 0.0266 | 24% |
| Lu–Lu | 3.731 | 2 | 0.0025 | 0.0051 | 0.0096 | 0.0142 | 0.0211 | 0.0281 | 20% |
| Lu–Lu | 3.734 | 2 | 0.0025 | 0.0054 | 0.0101 | 0.0149 | 0.0222 | 0.0296 | 19% |
| Lu–Lu | 3.751 | 2 | 0.0024 | 0.0050 | 0.0092 | 0.0137 | 0.0204 | 0.0271 | 21% |
| Lu–Lu | 3.774 | 2 | 0.0025 | 0.0051 | 0.0096 | 0.0142 | 0.0212 | 0.0282 | 15% |
| Lu–Lu | 3.777 | 2 | 0.0025 | 0.0053 | 0.0098 | 0.0146 | 0.0217 | 0.0289 | 14% |
| Lu–Lu | 3.790 | 1 | 0.0024 | 0.0050 | 0.0093 | 0.0138 | 0.0205 | 0.0273 | 16% |
| Lu–Lu | 3.794 | 2 | 0.0025 | 0.0053 | 0.0100 | 0.0148 | 0.0221 | 0.0294 | 11% |
| Lu–Lu | 3.795 | 2 | 0.0025 | 0.0052 | 0.0098 | 0.0145 | 0.0217 | 0.0289 | 20% |
| Lu–Lu | 3.799 | 2 | 0.0025 | 0.0054 | 0.0102 | 0.0150 | 0.0224 | 0.0299 | 10% |
| Lu–Lu | 3.802 | 1 | 0.0024 | 0.0049 | 0.0091 | 0.0135 | 0.0201 | 0.0267 | 16% |
| Lu–Lu | 3.849 | 2 | 0.0026 | 0.0055 | 0.0104 | 0.0154 | 0.0229 | 0.0305 | 9% |
| Lu–Lu | 3.878 | 2 | 0.0026 | 0.0057 | 0.0108 | 0.0160 | 0.0239 | 0.0317 | 12% |
| Lu–Lu | 3.893 | 2 | 0.0027 | 0.0060 | 0.0114 | 0.0169 | 0.0252 | 0.0335 | 11% |
| Lu–Lu | 3.896 | 2 | 0.0027 | 0.0058 | 0.0110 | 0.0163 | 0.0244 | 0.0325 | 12% |
| Lu–Lu | 3.914 | 2 | 0.0025 | 0.0053 | 0.0099 | 0.0147 | 0.0219 | 0.0291 | 16% |
| Lu–Au | 2.902 | 2 | 0.0017 | 0.0029 | 0.0051 | 0.0075 | 0.0111 | 0.0148 | 53% |
| Lu–Au | 2.902 | 2 | 0.0018 | 0.0030 | 0.0054 | 0.0079 | 0.0117 | 0.0155 | 52% |
| Lu–Au | 2.905 | 2 | 0.0018 | 0.0031 | 0.0055 | 0.0081 | 0.0121 | 0.0160 | 52% |
| Lu–Au | 2.906 | 2 | 0.0018 | 0.0030 | 0.0054 | 0.0080 | 0.0119 | 0.0158 | 52% |
| Lu–Au | 2.916 | 2 | 0.0018 | 0.0030 | 0.0054 | 0.0079 | 0.0117 | 0.0156 | 56% |
| Lu–Au | 2.916 | 2 | 0.0018 | 0.0031 | 0.0055 | 0.0081 | 0.0121 | 0.0161 | 55% |
| Lu–Au | 2.947 | 2 | 0.0020 | 0.0036 | 0.0066 | 0.0097 | 0.0144 | 0.0192 | 57% |
| Lu–Au | 2.958 | 2 | 0.0021 | 0.0039 | 0.0072 | 0.0106 | 0.0157 | 0.0209 | 45% |
| Lu–Au | 2.960 | 2 | 0.0019 | 0.0033 | 0.0060 | 0.0088 | 0.0131 | 0.0174 | 44% |
| Lu–Au | 2.966 | 2 | 0.0022 | 0.0044 | 0.0082 | 0.0122 | 0.0181 | 0.0241 | 46% |
| Lu–Au | 2.967 | 2 | 0.0021 | 0.0040 | 0.0073 | 0.0107 | 0.0160 | 0.0213 | 47% |
| Lu–Au | 2.967 | 2 | 0.0021 | 0.0041 | 0.0076 | 0.0112 | 0.0166 | 0.0221 | 46% |
| Lu–Au | 2.969 | 2 | 0.0019 | 0.0034 | 0.0062 | 0.0091 | 0.0135 | 0.0180 | 44% |
| Lu–Au | 2.969 | 2 | 0.0021 | 0.0040 | 0.0074 | 0.0109 | 0.0163 | 0.0216 | 44% |
| Lu–Au | 2.969 | 2 | 0.0020 | 0.0037 | 0.0068 | 0.0100 | 0.0148 | 0.0197 | 50% |
| Lu–Au | 2.970 | 2 | 0.0020 | 0.0037 | 0.0067 | 0.0099 | 0.0147 | 0.0196 | 50% |
| Lu–Au | 2.984 | 2 | 0.0021 | 0.0039 | 0.0072 | 0.0106 | 0.0157 | 0.0209 | 43% |
| Lu–Au | 2.993 | 2 | 0.0023 | 0.0048 | 0.0089 | 0.0131 | 0.0196 | 0.0261 | 45% |
| Lu–Au | 3.017 | 2 | 0.0021 | 0.0040 | 0.0073 | 0.0108 | 0.0161 | 0.0215 | 34% |
| Lu–Au | 3.021 | 2 | 0.0021 | 0.0041 | 0.0076 | 0.0112 | 0.0166 | 0.0221 | 33% |
| Lu–Au | 3.036 | 2 | 0.0022 | 0.0044 | 0.0082 | 0.0121 | 0.0180 | 0.0239 | 33% |
| Lu–Au | 3.036 | 2 | 0.0022 | 0.0043 | 0.0080 | 0.0119 | 0.0177 | 0.0235 | 33% |
| Lu–Au | 3.046 | 2 | 0.0022 | 0.0043 | 0.0080 | 0.0118 | 0.0175 | 0.0233 | 31% |
| Lu–Au | 3.078 | 2 | 0.0023 | 0.0046 | 0.0086 | 0.0128 | 0.0191 | 0.0254 | 29% |
| Au–Au | 3.116 | 1 | 0.0022 | 0.0048 | 0.0090 | 0.0133 | 0.0198 | 0.0264 | 22% |
| Au–Au | 3.128 | 1 | 0.0023 | 0.0049 | 0.0092 | 0.0137 | 0.0204 | 0.0272 | 21% |

Where a shell is narrow, a measurement sees its thermal σ² and the static variance of its lengths added together. By kind, and split at any gap of over 0.2 Å, these are:

| Pair | Contacts in the primitive cell | Mean length (Å) | Static variance (Å²) | Thermal σ² at 20 K (Å²) | At 300 K | Range of lengths (Å) | Range of σ² at 300 K |
| --- | --- | --- | --- | --- | --- | --- | --- |
| Lu–Ge | 52 | 2.997 | 0.0069 | 0.0026 | 0.0099 | 2.897 to 3.236 | 0.0071 to 0.0166 |
| Ge–Au | 2 | 3.132 | 0.0000 | 0.0036 | 0.0222 | 3.132 to 3.132 | 0.0222 to 0.0222 |
| Lu–Lu | 188 | 3.531 | 0.0198 | 0.0022 | 0.0115 | 3.361 to 3.914 | 0.0088 to 0.0169 |
| Lu–Au | 48 | 2.971 | 0.0023 | 0.0020 | 0.0102 | 2.902 to 3.078 | 0.0075 to 0.0131 |
| Au–Au | 2 | 3.122 | 0.0000 | 0.0022 | 0.0135 | 3.116 to 3.128 | 0.0133 to 0.0137 |

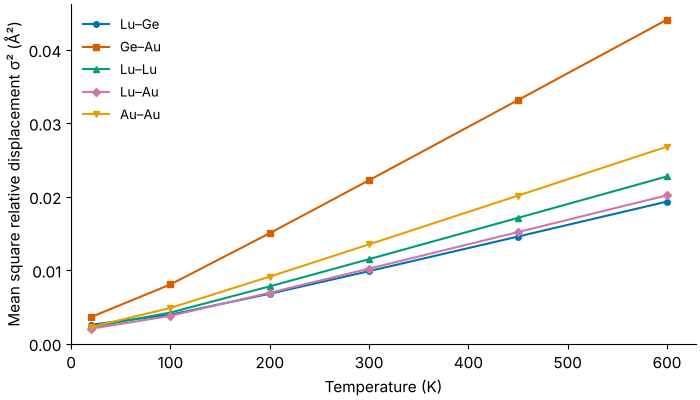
The mean σ² of each kind of near contact in ordering F2-1. A stiff bond has a small value that rises slowly.

#### Pair distribution

Every pair within 13.5 Å adds a Gaussian of variance σ² at its distance. With ρᵢⱼ(r) the pairs of two elements per Å and per atom, each counted from both of its atoms, ρ the atoms per Å³ and w an element's weight, G(r) = Σ wᵢ·wⱼ·ρᵢⱼ(r)/(⟨w⟩²·r) − 4πr·ρ. Here ρ = 1/25.371. For X-rays w is taken as the atomic number, and for neutrons it is the natural element's scattering length in pymatgen's table. At 300 K, in 1/Å²:

| r (Å) | X-rays | neutrons |
| --- | --- | --- |
| 1.20 | −0.59 | −0.59 |
| 1.30 | −0.64 | −0.64 |
| 1.40 | −0.69 | −0.69 |
| 1.50 | −0.74 | −0.74 |
| 1.60 | −0.79 | −0.79 |
| 1.70 | −0.84 | −0.84 |
| 1.80 | −0.89 | −0.89 |
| 1.90 | −0.94 | −0.94 |
| 2.00 | −0.99 | −0.99 |
| 2.10 | −1.04 | −1.04 |
| 2.20 | −1.09 | −1.09 |
| 2.30 | −1.14 | −1.14 |
| 2.40 | −1.19 | −1.19 |
| 2.50 | −1.24 | −1.24 |
| 2.60 | −1.28 | −1.28 |
| 2.70 | −1.17 | −1.15 |
| 2.80 | −0.02 | 0.20 |
| 2.90 | 2.32 | 3.06 |
| 3.00 | 2.58 | 3.41 |
| 3.10 | 0.68 | 1.13 |
| 3.20 | −0.28 | −0.12 |
| 3.30 | 1.34 | 1.05 |
| 3.40 | 4.35 | 3.50 |
| 3.50 | 4.65 | 3.71 |
| 3.60 | 2.36 | 1.75 |
| 3.70 | 0.42 | 0.09 |
| 3.80 | −0.43 | −0.63 |
| 3.90 | −0.90 | −0.99 |
| 4.00 | −1.21 | −1.14 |
| 4.10 | −1.33 | −1.19 |
| 4.20 | −1.44 | −1.37 |
| 4.30 | −1.53 | −1.55 |
| 4.40 | −1.50 | −1.55 |
| 4.50 | −1.35 | −1.41 |
| 4.60 | −1.27 | −1.27 |
| 4.70 | −1.24 | −1.06 |
| 4.80 | −0.82 | −0.42 |
| 4.90 | −0.26 | 0.25 |
| 5.00 | −0.30 | 0.10 |
| 5.10 | −0.68 | −0.47 |
| 5.20 | −0.68 | −0.61 |
| 5.30 | −0.10 | −0.12 |
| 5.40 | 0.80 | 0.67 |
| 5.50 | 1.42 | 1.14 |
| 5.60 | 1.08 | 0.77 |
| 5.70 | 0.09 | −0.12 |
| 5.80 | −0.46 | −0.54 |
| 5.90 | −0.20 | −0.16 |
| 6.00 | 0.58 | 0.68 |
| 6.10 | 1.52 | 1.64 |
| 6.20 | 2.10 | 2.29 |
| 6.30 | 1.87 | 2.14 |
| 6.40 | 1.25 | 1.42 |
| 6.50 | 1.01 | 0.89 |
| 6.60 | 0.95 | 0.58 |
| 6.70 | 0.60 | 0.15 |
| 6.80 | −0.15 | −0.52 |
| 6.90 | −1.04 | −1.26 |
| 7.00 | −1.52 | −1.66 |
| 7.10 | −1.73 | −1.83 |
| 7.20 | −1.99 | −1.99 |
| 7.30 | −2.07 | −1.91 |
| 7.40 | −1.63 | −1.27 |
| 7.50 | −0.86 | −0.41 |
| 7.60 | −0.33 | 0.00 |
| 7.70 | −0.31 | −0.15 |
| 7.80 | −0.41 | −0.34 |
| 7.90 | −0.18 | −0.12 |
| 8.00 | 0.39 | 0.48 |

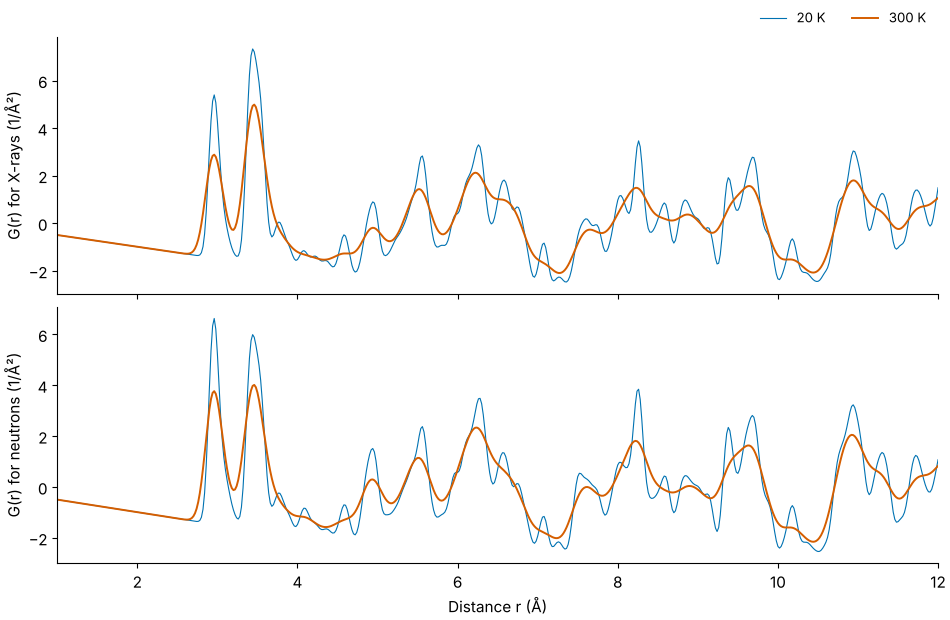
The reduced pair distribution function of ordering F2-1 at 20 and 300 K, weighted for X-rays and for neutrons. The peaks' widths come from harmonic vibration alone, with no instrument's blur.

#### Kinetic energies and isotopes

An atom's kinetic energy K is half of its share of every mode's energy, and its mean force constant is its mass times its mean square angular frequency. K exceeds the classical 3kT/2 by an amount that, when hot, goes as the force constant over the mass, so among one element's sites the stiffest draws the heavy isotopes most. Modes too soft to count elsewhere are given their classical energy here. For a nominal isotope one unit heavier than the element's mean mass m, whether or not it has one, ln β = (K/kT − 3/2)/(m + 1), to first order in the mass. For the first site below at 300 K that is (40.417/25.852 − 1.5)/(72.63 + 1) = 0.86×10⁻³. Between two phases at equilibrium the difference of their 1000 ln β is the vibrational part of the fractionation, per thousand. In the heaviest elements the nucleus's size matters more.

| Element | Atoms | Nearest neighbour (Å) | K at 20 K (meV) | K at 300 K | K at 600 K | Force constant (N/m) | 1000 ln β at 300 K | At 600 K |
| --- | --- | --- | --- | --- | --- | --- | --- | --- |
| Ge | 1 | 2.897 | 13.447 | 40.417 | 78.381 | 95 | 0.86 | 0.22 |
| Ge | 2 | 2.911 | 13.055 | 40.315 | 78.330 | 89 | 0.81 | 0.20 |
| Ge | 2 | 2.916 | 13.202 | 40.352 | 78.348 | 91 | 0.83 | 0.21 |
| Ge | 1 | 2.899 | 13.402 | 40.405 | 78.375 | 95 | 0.85 | 0.22 |
| Lu | 2 | 2.954 | 8.011 | 39.360 | 77.848 | 81 | 0.13 | 0.03 |
| Lu | 2 | 2.978 | 7.885 | 39.338 | 77.837 | 78 | 0.12 | 0.03 |
| Lu | 2 | 2.899 | 8.124 | 39.388 | 77.862 | 85 | 0.13 | 0.03 |
| Lu | 2 | 2.919 | 8.131 | 39.393 | 77.865 | 86 | 0.14 | 0.03 |
| Lu | 2 | 2.975 | 8.070 | 39.380 | 77.858 | 84 | 0.13 | 0.03 |
| Lu | 2 | 2.963 | 8.127 | 39.389 | 77.863 | 85 | 0.13 | 0.03 |
| Lu | 1 | 2.969 | 8.234 | 39.398 | 77.867 | 86 | 0.14 | 0.03 |
| Lu | 2 | 2.947 | 8.033 | 39.372 | 77.854 | 83 | 0.13 | 0.03 |
| Lu | 2 | 2.902 | 8.485 | 39.437 | 77.886 | 92 | 0.14 | 0.04 |
| Lu | 2 | 2.916 | 8.425 | 39.433 | 77.885 | 91 | 0.14 | 0.04 |
| Lu | 2 | 2.916 | 8.374 | 39.424 | 77.880 | 90 | 0.14 | 0.04 |
| Lu | 2 | 2.911 | 8.013 | 39.369 | 77.853 | 82 | 0.13 | 0.03 |
| Lu | 2 | 2.948 | 8.104 | 39.385 | 77.861 | 85 | 0.13 | 0.03 |
| Lu | 2 | 2.897 | 8.203 | 39.401 | 77.868 | 87 | 0.14 | 0.03 |
| Lu | 2 | 2.960 | 8.004 | 39.358 | 77.847 | 81 | 0.13 | 0.03 |
| Lu | 2 | 2.916 | 8.068 | 39.380 | 77.858 | 84 | 0.13 | 0.03 |
| Lu | 2 | 2.968 | 8.054 | 39.377 | 77.857 | 83 | 0.13 | 0.03 |
| Lu | 1 | 2.970 | 8.194 | 39.391 | 77.864 | 85 | 0.13 | 0.03 |
| Lu | 2 | 2.902 | 8.466 | 39.432 | 77.884 | 91 | 0.14 | 0.04 |
| Au | 2 | 2.902 | 7.439 | 39.286 | 77.811 | 80 | 0.10 | 0.02 |
| Au | 2 | 2.902 | 7.502 | 39.295 | 77.815 | 81 | 0.10 | 0.03 |
| Au | 2 | 2.916 | 6.993 | 39.228 | 77.782 | 70 | 0.09 | 0.02 |

### Ordering F2-6

The phonons are the learned potential's, from a supercell of 1584 atoms and a mesh of 8×8×6 wave vectors. Distances are those of its static structure, with no thermal expansion.

#### Near contacts

Each row is a set of contacts that symmetry makes equal, in the first shell of its two elements. Two elements are listed if their shortest distance is within 1.25 times the larger of their nearest-neighbour distances. A shell ends at the widest gap in their distances that begins within 1.35 times the shortest. σ² is in Å². The last column is the share of the two atoms' separate motion at 300 K that their moving together removes.

| Pair | Length (Å) | In the primitive cell | σ² at 20 K | σ² at 100 K | σ² at 200 K | σ² at 300 K | σ² at 450 K | σ² at 600 K | Correlation |
| --- | --- | --- | --- | --- | --- | --- | --- | --- | --- |
| Lu–Ge | 2.865 | 2 | 0.0021 | 0.0028 | 0.0046 | 0.0065 | 0.0096 | 0.0126 | 62% |
| Lu–Ge | 2.893 | 2 | 0.0023 | 0.0032 | 0.0053 | 0.0077 | 0.0113 | 0.0149 | 60% |
| Lu–Ge | 2.895 | 2 | 0.0022 | 0.0030 | 0.0049 | 0.0071 | 0.0104 | 0.0138 | 59% |
| Lu–Ge | 2.903 | 2 | 0.0022 | 0.0031 | 0.0051 | 0.0073 | 0.0108 | 0.0143 | 60% |
| Lu–Ge | 2.908 | 2 | 0.0022 | 0.0031 | 0.0051 | 0.0074 | 0.0108 | 0.0143 | 57% |
| Lu–Ge | 2.921 | 2 | 0.0023 | 0.0032 | 0.0054 | 0.0077 | 0.0114 | 0.0151 | 56% |
| Lu–Ge | 2.921 | 2 | 0.0024 | 0.0035 | 0.0059 | 0.0085 | 0.0125 | 0.0165 | 56% |
| Lu–Ge | 2.937 | 2 | 0.0024 | 0.0036 | 0.0061 | 0.0088 | 0.0130 | 0.0173 | 57% |
| Lu–Ge | 2.940 | 2 | 0.0024 | 0.0035 | 0.0059 | 0.0086 | 0.0126 | 0.0167 | 52% |
| Lu–Ge | 2.947 | 2 | 0.0024 | 0.0034 | 0.0057 | 0.0083 | 0.0122 | 0.0161 | 53% |
| Lu–Ge | 2.947 | 2 | 0.0024 | 0.0034 | 0.0058 | 0.0083 | 0.0123 | 0.0163 | 55% |
| Lu–Ge | 2.948 | 2 | 0.0024 | 0.0035 | 0.0060 | 0.0086 | 0.0127 | 0.0169 | 51% |
| Lu–Ge | 2.950 | 2 | 0.0024 | 0.0035 | 0.0059 | 0.0085 | 0.0125 | 0.0166 | 51% |
| Lu–Ge | 2.961 | 2 | 0.0024 | 0.0035 | 0.0059 | 0.0085 | 0.0125 | 0.0166 | 49% |
| Lu–Ge | 2.965 | 2 | 0.0024 | 0.0036 | 0.0061 | 0.0088 | 0.0130 | 0.0172 | 50% |
| Lu–Ge | 2.967 | 2 | 0.0025 | 0.0036 | 0.0061 | 0.0089 | 0.0131 | 0.0174 | 51% |
| Lu–Ge | 2.967 | 2 | 0.0025 | 0.0037 | 0.0063 | 0.0091 | 0.0135 | 0.0178 | 51% |
| Lu–Ge | 2.971 | 2 | 0.0025 | 0.0036 | 0.0062 | 0.0089 | 0.0132 | 0.0175 | 48% |
| Lu–Ge | 2.986 | 2 | 0.0026 | 0.0040 | 0.0068 | 0.0099 | 0.0147 | 0.0195 | 37% |
| Lu–Ge | 3.033 | 2 | 0.0027 | 0.0044 | 0.0078 | 0.0114 | 0.0169 | 0.0224 | 34% |
| Lu–Ge | 3.070 | 2 | 0.0028 | 0.0048 | 0.0084 | 0.0123 | 0.0183 | 0.0243 | 31% |
| Lu–Ge | 3.090 | 2 | 0.0029 | 0.0050 | 0.0090 | 0.0131 | 0.0195 | 0.0259 | 27% |
| Lu–Ge | 3.097 | 2 | 0.0029 | 0.0051 | 0.0090 | 0.0132 | 0.0196 | 0.0260 | 28% |
| Lu–Ge | 3.112 | 2 | 0.0031 | 0.0056 | 0.0101 | 0.0149 | 0.0221 | 0.0294 | 21% |
| Lu–Ge | 3.190 | 1 | 0.0033 | 0.0066 | 0.0120 | 0.0177 | 0.0263 | 0.0350 | 7% |
| Lu–Ge | 3.219 | 2 | 0.0033 | 0.0062 | 0.0113 | 0.0167 | 0.0248 | 0.0329 | 11% |
| Lu–Ge | 3.364 | 1 | 0.0038 | 0.0080 | 0.0150 | 0.0221 | 0.0330 | 0.0439 | 0% |
| Lu–Lu | 3.361 | 2 | 0.0020 | 0.0034 | 0.0061 | 0.0090 | 0.0133 | 0.0177 | 45% |
| Lu–Lu | 3.372 | 2 | 0.0020 | 0.0034 | 0.0061 | 0.0090 | 0.0134 | 0.0178 | 44% |
| Lu–Lu | 3.373 | 2 | 0.0020 | 0.0037 | 0.0067 | 0.0098 | 0.0146 | 0.0194 | 42% |
| Lu–Lu | 3.373 | 2 | 0.0019 | 0.0034 | 0.0061 | 0.0089 | 0.0133 | 0.0177 | 46% |
| Lu–Lu | 3.376 | 2 | 0.0020 | 0.0034 | 0.0062 | 0.0091 | 0.0135 | 0.0179 | 47% |
| Lu–Lu | 3.376 | 2 | 0.0020 | 0.0034 | 0.0061 | 0.0089 | 0.0133 | 0.0176 | 43% |
| Lu–Lu | 3.377 | 2 | 0.0020 | 0.0035 | 0.0064 | 0.0094 | 0.0139 | 0.0185 | 49% |
| Lu–Lu | 3.384 | 2 | 0.0021 | 0.0037 | 0.0068 | 0.0100 | 0.0149 | 0.0199 | 40% |
| Lu–Lu | 3.386 | 2 | 0.0020 | 0.0036 | 0.0065 | 0.0096 | 0.0143 | 0.0190 | 40% |
| Lu–Lu | 3.392 | 2 | 0.0021 | 0.0037 | 0.0068 | 0.0100 | 0.0148 | 0.0197 | 40% |
| Lu–Lu | 3.392 | 2 | 0.0020 | 0.0034 | 0.0061 | 0.0089 | 0.0133 | 0.0177 | 47% |
| Lu–Lu | 3.395 | 2 | 0.0021 | 0.0038 | 0.0068 | 0.0101 | 0.0150 | 0.0199 | 40% |
| Lu–Lu | 3.399 | 2 | 0.0020 | 0.0036 | 0.0065 | 0.0096 | 0.0142 | 0.0189 | 44% |
| Lu–Lu | 3.407 | 2 | 0.0020 | 0.0036 | 0.0066 | 0.0097 | 0.0145 | 0.0192 | 41% |
| Lu–Lu | 3.410 | 2 | 0.0020 | 0.0036 | 0.0066 | 0.0096 | 0.0143 | 0.0190 | 46% |
| Lu–Lu | 3.414 | 2 | 0.0020 | 0.0035 | 0.0063 | 0.0093 | 0.0139 | 0.0184 | 46% |
| Lu–Lu | 3.414 | 2 | 0.0021 | 0.0038 | 0.0070 | 0.0103 | 0.0154 | 0.0204 | 35% |
| Lu–Lu | 3.414 | 2 | 0.0020 | 0.0035 | 0.0064 | 0.0094 | 0.0140 | 0.0187 | 45% |
| Lu–Lu | 3.415 | 2 | 0.0021 | 0.0038 | 0.0070 | 0.0103 | 0.0153 | 0.0204 | 39% |
| Lu–Lu | 3.425 | 2 | 0.0021 | 0.0039 | 0.0071 | 0.0104 | 0.0155 | 0.0206 | 40% |
| Lu–Lu | 3.426 | 2 | 0.0021 | 0.0038 | 0.0070 | 0.0103 | 0.0153 | 0.0203 | 37% |
| Lu–Lu | 3.429 | 2 | 0.0021 | 0.0038 | 0.0070 | 0.0103 | 0.0153 | 0.0203 | 39% |
| Lu–Lu | 3.431 | 2 | 0.0020 | 0.0035 | 0.0064 | 0.0094 | 0.0140 | 0.0186 | 40% |
| Lu–Lu | 3.434 | 2 | 0.0021 | 0.0038 | 0.0069 | 0.0102 | 0.0152 | 0.0202 | 38% |
| Lu–Lu | 3.436 | 2 | 0.0021 | 0.0037 | 0.0068 | 0.0100 | 0.0149 | 0.0198 | 43% |
| Lu–Lu | 3.437 | 2 | 0.0020 | 0.0037 | 0.0067 | 0.0099 | 0.0147 | 0.0195 | 40% |
| Lu–Lu | 3.446 | 2 | 0.0021 | 0.0037 | 0.0068 | 0.0100 | 0.0149 | 0.0198 | 40% |
| Lu–Lu | 3.446 | 2 | 0.0021 | 0.0039 | 0.0071 | 0.0104 | 0.0155 | 0.0206 | 38% |
| Lu–Lu | 3.448 | 2 | 0.0021 | 0.0039 | 0.0072 | 0.0106 | 0.0158 | 0.0210 | 38% |
| Lu–Lu | 3.450 | 2 | 0.0020 | 0.0037 | 0.0067 | 0.0098 | 0.0146 | 0.0194 | 42% |
| Lu–Lu | 3.450 | 2 | 0.0021 | 0.0039 | 0.0071 | 0.0105 | 0.0156 | 0.0208 | 37% |
| Lu–Lu | 3.451 | 1 | 0.0021 | 0.0040 | 0.0073 | 0.0108 | 0.0161 | 0.0214 | 34% |
| Lu–Lu | 3.454 | 2 | 0.0021 | 0.0039 | 0.0071 | 0.0105 | 0.0156 | 0.0208 | 44% |
| Lu–Lu | 3.465 | 2 | 0.0021 | 0.0038 | 0.0070 | 0.0102 | 0.0152 | 0.0202 | 39% |
| Lu–Lu | 3.466 | 2 | 0.0021 | 0.0039 | 0.0071 | 0.0105 | 0.0156 | 0.0208 | 38% |
| Lu–Lu | 3.467 | 2 | 0.0022 | 0.0042 | 0.0076 | 0.0113 | 0.0168 | 0.0223 | 38% |
| Lu–Lu | 3.469 | 2 | 0.0021 | 0.0039 | 0.0071 | 0.0105 | 0.0156 | 0.0208 | 36% |
| Lu–Lu | 3.469 | 2 | 0.0021 | 0.0037 | 0.0067 | 0.0099 | 0.0148 | 0.0196 | 39% |
| Lu–Lu | 3.472 | 2 | 0.0021 | 0.0040 | 0.0073 | 0.0107 | 0.0159 | 0.0212 | 39% |
| Lu–Lu | 3.473 | 2 | 0.0021 | 0.0037 | 0.0068 | 0.0100 | 0.0149 | 0.0198 | 38% |
| Lu–Lu | 3.474 | 2 | 0.0022 | 0.0040 | 0.0074 | 0.0110 | 0.0163 | 0.0217 | 41% |
| Lu–Lu | 3.476 | 2 | 0.0022 | 0.0041 | 0.0076 | 0.0111 | 0.0166 | 0.0221 | 39% |
| Lu–Lu | 3.481 | 2 | 0.0021 | 0.0039 | 0.0070 | 0.0104 | 0.0154 | 0.0205 | 37% |
| Lu–Lu | 3.485 | 2 | 0.0022 | 0.0042 | 0.0077 | 0.0114 | 0.0170 | 0.0226 | 40% |
| Lu–Lu | 3.485 | 2 | 0.0021 | 0.0037 | 0.0068 | 0.0100 | 0.0149 | 0.0198 | 38% |
| Lu–Lu | 3.486 | 2 | 0.0022 | 0.0042 | 0.0078 | 0.0115 | 0.0171 | 0.0227 | 38% |
| Lu–Lu | 3.496 | 2 | 0.0022 | 0.0041 | 0.0076 | 0.0112 | 0.0166 | 0.0221 | 39% |
| Lu–Lu | 3.497 | 2 | 0.0022 | 0.0042 | 0.0078 | 0.0114 | 0.0170 | 0.0227 | 37% |
| Lu–Lu | 3.505 | 2 | 0.0021 | 0.0040 | 0.0072 | 0.0107 | 0.0159 | 0.0211 | 40% |
| Lu–Lu | 3.505 | 2 | 0.0022 | 0.0043 | 0.0079 | 0.0117 | 0.0174 | 0.0231 | 38% |
| Lu–Lu | 3.505 | 2 | 0.0023 | 0.0043 | 0.0080 | 0.0118 | 0.0175 | 0.0233 | 36% |
| Lu–Lu | 3.505 | 2 | 0.0022 | 0.0042 | 0.0077 | 0.0114 | 0.0170 | 0.0226 | 37% |
| Lu–Lu | 3.509 | 2 | 0.0022 | 0.0040 | 0.0074 | 0.0108 | 0.0161 | 0.0215 | 38% |
| Lu–Lu | 3.511 | 2 | 0.0021 | 0.0039 | 0.0072 | 0.0106 | 0.0158 | 0.0210 | 38% |
| Lu–Lu | 3.512 | 2 | 0.0023 | 0.0043 | 0.0080 | 0.0118 | 0.0176 | 0.0234 | 35% |
| Lu–Lu | 3.515 | 2 | 0.0024 | 0.0047 | 0.0086 | 0.0128 | 0.0190 | 0.0253 | 37% |
| Lu–Lu | 3.515 | 2 | 0.0023 | 0.0044 | 0.0082 | 0.0121 | 0.0181 | 0.0241 | 35% |
| Lu–Lu | 3.524 | 2 | 0.0023 | 0.0045 | 0.0084 | 0.0124 | 0.0185 | 0.0247 | 36% |
| Lu–Lu | 3.526 | 2 | 0.0023 | 0.0045 | 0.0083 | 0.0122 | 0.0182 | 0.0242 | 35% |
| Lu–Lu | 3.528 | 2 | 0.0023 | 0.0045 | 0.0083 | 0.0123 | 0.0184 | 0.0244 | 35% |
| Lu–Lu | 3.538 | 2 | 0.0023 | 0.0046 | 0.0084 | 0.0125 | 0.0186 | 0.0247 | 33% |
| Lu–Lu | 3.538 | 2 | 0.0021 | 0.0039 | 0.0072 | 0.0106 | 0.0158 | 0.0210 | 34% |
| Lu–Lu | 3.547 | 1 | 0.0021 | 0.0041 | 0.0075 | 0.0111 | 0.0165 | 0.0219 | 32% |
| Lu–Lu | 3.554 | 2 | 0.0023 | 0.0047 | 0.0086 | 0.0128 | 0.0190 | 0.0253 | 31% |
| Lu–Lu | 3.556 | 2 | 0.0024 | 0.0047 | 0.0087 | 0.0128 | 0.0191 | 0.0254 | 34% |
| Lu–Lu | 3.562 | 2 | 0.0022 | 0.0042 | 0.0078 | 0.0115 | 0.0172 | 0.0228 | 34% |
| Lu–Lu | 3.566 | 2 | 0.0023 | 0.0044 | 0.0081 | 0.0120 | 0.0179 | 0.0238 | 33% |
| Lu–Lu | 3.583 | 2 | 0.0023 | 0.0046 | 0.0084 | 0.0125 | 0.0186 | 0.0247 | 32% |
| Lu–Lu | 3.583 | 2 | 0.0023 | 0.0046 | 0.0084 | 0.0125 | 0.0186 | 0.0247 | 34% |
| Lu–Lu | 3.600 | 2 | 0.0023 | 0.0046 | 0.0086 | 0.0127 | 0.0189 | 0.0251 | 29% |
| Lu–Lu | 3.609 | 2 | 0.0024 | 0.0047 | 0.0088 | 0.0130 | 0.0194 | 0.0259 | 33% |
| Lu–Lu | 3.617 | 2 | 0.0025 | 0.0052 | 0.0097 | 0.0144 | 0.0214 | 0.0285 | 27% |
| Lu–Lu | 3.618 | 2 | 0.0024 | 0.0049 | 0.0092 | 0.0136 | 0.0203 | 0.0270 | 30% |
| Lu–Lu | 3.618 | 2 | 0.0024 | 0.0048 | 0.0090 | 0.0134 | 0.0199 | 0.0265 | 28% |
| Lu–Lu | 3.626 | 2 | 0.0024 | 0.0048 | 0.0090 | 0.0133 | 0.0198 | 0.0264 | 27% |
| Lu–Lu | 3.629 | 2 | 0.0024 | 0.0048 | 0.0089 | 0.0131 | 0.0196 | 0.0260 | 28% |
| Lu–Lu | 3.646 | 2 | 0.0024 | 0.0048 | 0.0089 | 0.0131 | 0.0195 | 0.0259 | 27% |
| Lu–Lu | 3.654 | 2 | 0.0024 | 0.0050 | 0.0093 | 0.0137 | 0.0205 | 0.0272 | 26% |
| Lu–Lu | 3.664 | 2 | 0.0025 | 0.0052 | 0.0097 | 0.0144 | 0.0215 | 0.0286 | 25% |
| Lu–Lu | 3.670 | 2 | 0.0026 | 0.0057 | 0.0107 | 0.0159 | 0.0237 | 0.0316 | 21% |
| Lu–Lu | 3.681 | 2 | 0.0023 | 0.0046 | 0.0086 | 0.0127 | 0.0189 | 0.0252 | 27% |
| Lu–Lu | 3.712 | 2 | 0.0025 | 0.0051 | 0.0096 | 0.0141 | 0.0211 | 0.0280 | 20% |
| Lu–Lu | 3.715 | 1 | 0.0025 | 0.0052 | 0.0098 | 0.0145 | 0.0216 | 0.0288 | 16% |
| Lu–Lu | 3.735 | 2 | 0.0026 | 0.0054 | 0.0102 | 0.0151 | 0.0225 | 0.0300 | 20% |
| Lu–Lu | 3.756 | 2 | 0.0025 | 0.0054 | 0.0101 | 0.0149 | 0.0222 | 0.0296 | 18% |
| Lu–Lu | 3.765 | 2 | 0.0024 | 0.0051 | 0.0094 | 0.0140 | 0.0208 | 0.0277 | 19% |
| Lu–Lu | 3.811 | 1 | 0.0025 | 0.0053 | 0.0099 | 0.0147 | 0.0220 | 0.0292 | 15% |
| Lu–Lu | 3.826 | 2 | 0.0026 | 0.0057 | 0.0108 | 0.0160 | 0.0239 | 0.0318 | 9% |
| Lu–Lu | 3.836 | 2 | 0.0025 | 0.0052 | 0.0098 | 0.0145 | 0.0217 | 0.0288 | 15% |
| Lu–Lu | 3.845 | 2 | 0.0026 | 0.0056 | 0.0106 | 0.0157 | 0.0234 | 0.0312 | 13% |
| Lu–Lu | 3.859 | 2 | 0.0027 | 0.0062 | 0.0117 | 0.0173 | 0.0259 | 0.0345 | 6% |
| Lu–Lu | 3.869 | 2 | 0.0027 | 0.0059 | 0.0111 | 0.0165 | 0.0245 | 0.0327 | 7% |
| Lu–Lu | 3.874 | 2 | 0.0026 | 0.0057 | 0.0106 | 0.0158 | 0.0235 | 0.0313 | 14% |
| Lu–Lu | 3.892 | 2 | 0.0026 | 0.0056 | 0.0105 | 0.0155 | 0.0232 | 0.0309 | 9% |
| Lu–Lu | 3.895 | 2 | 0.0025 | 0.0053 | 0.0100 | 0.0148 | 0.0220 | 0.0293 | 15% |
| Lu–Lu | 3.926 | 2 | 0.0027 | 0.0061 | 0.0115 | 0.0170 | 0.0254 | 0.0337 | 11% |
| Lu–Au | 2.897 | 2 | 0.0018 | 0.0030 | 0.0053 | 0.0078 | 0.0115 | 0.0153 | 54% |
| Lu–Au | 2.899 | 2 | 0.0018 | 0.0030 | 0.0055 | 0.0080 | 0.0119 | 0.0158 | 53% |
| Lu–Au | 2.899 | 2 | 0.0018 | 0.0029 | 0.0053 | 0.0077 | 0.0115 | 0.0152 | 54% |
| Lu–Au | 2.906 | 2 | 0.0018 | 0.0030 | 0.0053 | 0.0078 | 0.0116 | 0.0154 | 54% |
| Lu–Au | 2.907 | 2 | 0.0018 | 0.0030 | 0.0054 | 0.0080 | 0.0119 | 0.0157 | 53% |
| Lu–Au | 2.910 | 2 | 0.0019 | 0.0032 | 0.0058 | 0.0085 | 0.0126 | 0.0167 | 53% |
| Lu–Au | 2.954 | 2 | 0.0021 | 0.0039 | 0.0072 | 0.0106 | 0.0157 | 0.0209 | 47% |
| Lu–Au | 2.957 | 2 | 0.0021 | 0.0040 | 0.0073 | 0.0108 | 0.0161 | 0.0214 | 48% |
| Lu–Au | 2.960 | 2 | 0.0021 | 0.0040 | 0.0074 | 0.0109 | 0.0162 | 0.0215 | 46% |
| Lu–Au | 2.970 | 2 | 0.0021 | 0.0041 | 0.0076 | 0.0112 | 0.0167 | 0.0222 | 47% |
| Lu–Au | 2.972 | 2 | 0.0020 | 0.0038 | 0.0070 | 0.0103 | 0.0153 | 0.0203 | 51% |
| Lu–Au | 2.974 | 2 | 0.0022 | 0.0042 | 0.0078 | 0.0114 | 0.0171 | 0.0227 | 45% |
| Lu–Au | 2.974 | 2 | 0.0020 | 0.0035 | 0.0064 | 0.0095 | 0.0141 | 0.0187 | 43% |
| Lu–Au | 2.977 | 2 | 0.0020 | 0.0036 | 0.0065 | 0.0096 | 0.0142 | 0.0189 | 44% |
| Lu–Au | 2.977 | 2 | 0.0021 | 0.0039 | 0.0071 | 0.0105 | 0.0156 | 0.0207 | 50% |
| Lu–Au | 2.989 | 2 | 0.0021 | 0.0041 | 0.0075 | 0.0111 | 0.0166 | 0.0220 | 49% |
| Lu–Au | 2.995 | 2 | 0.0023 | 0.0045 | 0.0084 | 0.0124 | 0.0185 | 0.0246 | 43% |
| Lu–Au | 2.998 | 2 | 0.0021 | 0.0039 | 0.0072 | 0.0106 | 0.0157 | 0.0209 | 41% |
| Lu–Au | 3.002 | 2 | 0.0020 | 0.0039 | 0.0071 | 0.0105 | 0.0156 | 0.0207 | 37% |
| Lu–Au | 3.007 | 2 | 0.0021 | 0.0040 | 0.0073 | 0.0108 | 0.0161 | 0.0214 | 36% |
| Lu–Au | 3.023 | 2 | 0.0021 | 0.0042 | 0.0078 | 0.0114 | 0.0170 | 0.0227 | 35% |
| Lu–Au | 3.026 | 2 | 0.0022 | 0.0043 | 0.0079 | 0.0117 | 0.0174 | 0.0232 | 34% |
| Lu–Au | 3.029 | 2 | 0.0022 | 0.0042 | 0.0079 | 0.0116 | 0.0173 | 0.0230 | 33% |
| Lu–Au | 3.037 | 2 | 0.0022 | 0.0043 | 0.0079 | 0.0116 | 0.0173 | 0.0231 | 31% |
| Au–Au | 3.222 | 2 | 0.0025 | 0.0059 | 0.0111 | 0.0165 | 0.0246 | 0.0328 | 12% |
| Au–Au | 3.243 | 1 | 0.0026 | 0.0063 | 0.0121 | 0.0179 | 0.0268 | 0.0356 | 10% |

Where a shell is narrow, a measurement sees its thermal σ² and the static variance of its lengths added together. By kind, and split at any gap of over 0.2 Å, these are:

| Pair | Contacts in the primitive cell | Mean length (Å) | Static variance (Å²) | Thermal σ² at 20 K (Å²) | At 300 K | Range of lengths (Å) | Range of σ² at 300 K |
| --- | --- | --- | --- | --- | --- | --- | --- |
| Lu–Ge | 52 | 2.988 | 0.0100 | 0.0026 | 0.0100 | 2.865 to 3.364 | 0.0065 to 0.0221 |
| Lu–Lu | 188 | 3.539 | 0.0208 | 0.0022 | 0.0117 | 3.361 to 3.926 | 0.0089 to 0.0173 |
| Lu–Au | 48 | 2.968 | 0.0019 | 0.0020 | 0.0102 | 2.897 to 3.037 | 0.0077 to 0.0124 |
| Au–Au | 3 | 3.229 | 0.0001 | 0.0025 | 0.0170 | 3.222 to 3.243 | 0.0165 to 0.0179 |

#### Pair distribution

Every pair within 13.5 Å adds a Gaussian of variance σ² at its distance. With ρᵢⱼ(r) the pairs of two elements per Å and per atom, each counted from both of its atoms, ρ the atoms per Å³ and w an element's weight, G(r) = Σ wᵢ·wⱼ·ρᵢⱼ(r)/(⟨w⟩²·r) − 4πr·ρ. Here ρ = 1/25.425. For X-rays w is taken as the atomic number, and for neutrons it is the natural element's scattering length in pymatgen's table. At 300 K, in 1/Å²:

| r (Å) | X-rays | neutrons |
| --- | --- | --- |
| 1.20 | −0.59 | −0.59 |
| 1.30 | −0.64 | −0.64 |
| 1.40 | −0.69 | −0.69 |
| 1.50 | −0.74 | −0.74 |
| 1.60 | −0.79 | −0.79 |
| 1.70 | −0.84 | −0.84 |
| 1.80 | −0.89 | −0.89 |
| 1.90 | −0.94 | −0.94 |
| 2.00 | −0.99 | −0.99 |
| 2.10 | −1.04 | −1.04 |
| 2.20 | −1.09 | −1.09 |
| 2.30 | −1.14 | −1.14 |
| 2.40 | −1.19 | −1.19 |
| 2.50 | −1.24 | −1.24 |
| 2.60 | −1.28 | −1.28 |
| 2.70 | −1.14 | −1.10 |
| 2.80 | 0.10 | 0.42 |
| 2.90 | 2.38 | 3.20 |
| 3.00 | 2.45 | 3.15 |
| 3.10 | 0.53 | 0.84 |
| 3.20 | −0.35 | −0.27 |
| 3.30 | 1.29 | 0.97 |
| 3.40 | 4.24 | 3.42 |
| 3.50 | 4.61 | 3.72 |
| 3.60 | 2.45 | 1.87 |
| 3.70 | 0.57 | 0.25 |
| 3.80 | −0.31 | −0.49 |
| 3.90 | −0.74 | −0.80 |
| 4.00 | −1.10 | −1.05 |
| 4.10 | −1.36 | −1.27 |
| 4.20 | −1.54 | −1.49 |
| 4.30 | −1.61 | −1.64 |
| 4.40 | −1.50 | −1.59 |
| 4.50 | −1.33 | −1.42 |
| 4.60 | −1.30 | −1.28 |
| 4.70 | −1.24 | −1.00 |
| 4.80 | −0.83 | −0.37 |
| 4.90 | −0.27 | 0.25 |
| 5.00 | −0.20 | 0.20 |
| 5.10 | −0.55 | −0.36 |
| 5.20 | −0.67 | −0.63 |
| 5.30 | −0.21 | −0.25 |
| 5.40 | 0.68 | 0.53 |
| 5.50 | 1.36 | 1.07 |
| 5.60 | 1.07 | 0.72 |
| 5.70 | 0.15 | −0.11 |
| 5.80 | −0.36 | −0.46 |
| 5.90 | −0.19 | −0.16 |
| 6.00 | 0.26 | 0.42 |
| 6.10 | 0.94 | 1.22 |
| 6.20 | 1.86 | 2.21 |
| 6.30 | 2.33 | 2.66 |
| 6.40 | 1.94 | 2.06 |
| 6.50 | 1.31 | 1.11 |
| 6.60 | 0.88 | 0.44 |
| 6.70 | 0.46 | −0.05 |
| 6.80 | −0.23 | −0.66 |
| 6.90 | −1.08 | −1.35 |
| 7.00 | −1.55 | −1.71 |
| 7.10 | −1.75 | −1.85 |
| 7.20 | −1.96 | −1.94 |
| 7.30 | −1.92 | −1.67 |
| 7.40 | −1.54 | −1.03 |
| 7.50 | −1.02 | −0.47 |
| 7.60 | −0.57 | −0.26 |
| 7.70 | −0.38 | −0.32 |
| 7.80 | −0.35 | −0.34 |
| 7.90 | −0.09 | −0.05 |
| 8.00 | 0.40 | 0.50 |

#### Kinetic energies and isotopes

An atom's kinetic energy K is half of its share of every mode's energy, and its mean force constant is its mass times its mean square angular frequency. K exceeds the classical 3kT/2 by an amount that, when hot, goes as the force constant over the mass, so among one element's sites the stiffest draws the heavy isotopes most. Modes too soft to count elsewhere are given their classical energy here. For a nominal isotope one unit heavier than the element's mean mass m, whether or not it has one, ln β = (K/kT − 3/2)/(m + 1), to first order in the mass. For the first site below at 300 K that is (40.379/25.852 − 1.5)/(72.63 + 1) = 0.84×10⁻³. Between two phases at equilibrium the difference of their 1000 ln β is the vibrational part of the fractionation, per thousand. In the heaviest elements the nucleus's size matters more.

| Element | Atoms | Nearest neighbour (Å) | K at 20 K (meV) | K at 300 K | K at 600 K | Force constant (N/m) | 1000 ln β at 300 K | At 600 K |
| --- | --- | --- | --- | --- | --- | --- | --- | --- |
| Ge | 2 | 2.908 | 13.315 | 40.379 | 78.362 | 93 | 0.84 | 0.21 |
| Ge | 2 | 2.865 | 13.656 | 40.473 | 78.410 | 99 | 0.89 | 0.22 |
| Ge | 1 | 2.895 | 13.258 | 40.374 | 78.360 | 93 | 0.84 | 0.21 |
| Ge | 1 | 2.903 | 13.393 | 40.412 | 78.379 | 95 | 0.86 | 0.22 |
| Lu | 2 | 2.971 | 7.916 | 39.345 | 77.840 | 79 | 0.12 | 0.03 |
| Lu | 2 | 2.865 | 8.106 | 39.390 | 77.863 | 85 | 0.13 | 0.03 |
| Lu | 2 | 2.908 | 8.124 | 39.387 | 77.862 | 85 | 0.13 | 0.03 |
| Lu | 2 | 2.895 | 8.064 | 39.381 | 77.858 | 84 | 0.13 | 0.03 |
| Lu | 2 | 2.967 | 7.949 | 39.359 | 77.847 | 81 | 0.13 | 0.03 |
| Lu | 2 | 2.965 | 8.145 | 39.389 | 77.863 | 85 | 0.13 | 0.03 |
| Lu | 2 | 2.972 | 8.058 | 39.371 | 77.853 | 83 | 0.13 | 0.03 |
| Lu | 1 | 2.937 | 7.950 | 39.366 | 77.851 | 82 | 0.13 | 0.03 |
| Lu | 2 | 2.899 | 8.449 | 39.430 | 77.883 | 91 | 0.14 | 0.04 |
| Lu | 2 | 2.907 | 8.402 | 39.422 | 77.879 | 90 | 0.14 | 0.04 |
| Lu | 2 | 2.897 | 8.463 | 39.432 | 77.884 | 91 | 0.14 | 0.04 |
| Lu | 2 | 2.961 | 7.903 | 39.343 | 77.839 | 79 | 0.12 | 0.03 |
| Lu | 2 | 2.921 | 8.150 | 39.400 | 77.868 | 87 | 0.14 | 0.03 |
| Lu | 2 | 2.893 | 8.164 | 39.409 | 77.872 | 88 | 0.14 | 0.03 |
| Lu | 2 | 2.967 | 7.708 | 39.316 | 77.826 | 75 | 0.12 | 0.03 |
| Lu | 2 | 2.921 | 8.038 | 39.375 | 77.855 | 83 | 0.13 | 0.03 |
| Lu | 2 | 2.947 | 8.172 | 39.396 | 77.866 | 86 | 0.14 | 0.03 |
| Lu | 1 | 2.989 | 8.044 | 39.370 | 77.853 | 82 | 0.13 | 0.03 |
| Lu | 2 | 2.940 | 8.092 | 39.383 | 77.860 | 84 | 0.13 | 0.03 |
| Au | 2 | 2.907 | 7.187 | 39.251 | 77.793 | 74 | 0.09 | 0.02 |
| Au | 2 | 2.897 | 7.373 | 39.278 | 77.807 | 78 | 0.10 | 0.02 |
| Au | 2 | 2.899 | 7.339 | 39.272 | 77.804 | 77 | 0.10 | 0.02 |

### Limits

The motion is harmonic, so the peaks are symmetric. These values have no error bar of their own.

## Optical properties of Lu6GeAu in polymorph F2

Values are for ordering F2-1 (C2) alone. It stands for 85% of this polymorph's weight at 300 K, which includes any orderings that have no DFT of their own.

#### Set-up

The cell has 48 atoms, and these vectors in Å, which fix the axes x, y and z and all fractional coordinates: a₁ = (9.1025, -6.0283, 0.0019); a₂ = (9.1025, 6.0283, 0.0019); a₃ = (-2.4022, 0.0000, 11.1192). The ground state is that of r²SCAN+rVV10 in VASP, at 600 eV on a 4×4×3 mesh, with 1098 valence electrons.

```
       N       E                     dE             d eps       ncg     rms          rms(c)
DAV:   1    -0.174622710010E+04   -0.17462E+04   -0.29814E+01 34488   0.405E+01    0.150E+01
DAV:   2    -0.174385417633E+04    0.23729E+01   -0.19163E+01 28928   0.381E+01    0.677E+00
DAV:   3    -0.174337908328E+04    0.47509E+00   -0.44139E+00 30272   0.126E+01    0.759E+00
DAV:   4    -0.174355106881E+04   -0.17199E+00   -0.21399E+00 28848   0.992E+00    0.620E+00
DAV:   5    -0.174361427997E+04   -0.63211E-01   -0.45517E-01 25112   0.123E+01    0.313E+00
DAV:   6    -0.174365133610E+04   -0.37056E-01   -0.47323E-01 27104   0.671E+00    0.119E+00
DAV:   7    -0.174368338000E+04   -0.32044E-01   -0.51000E-01 27208   0.484E+00    0.720E-01
DAV:   8    -0.174371675273E+04   -0.33373E-01   -0.38172E-01 29368   0.375E+00    0.622E-01
DAV:   9    -0.174373427463E+04   -0.17522E-01   -0.21167E-01 24576   0.234E+00    0.369E-01
DAV:  10    -0.174373899291E+04   -0.47183E-02   -0.68593E-02 27600   0.176E+00    0.256E-01
DAV:  11    -0.174374919326E+04   -0.10200E-01   -0.86667E-02 25736   0.121E+00    0.350E-01
DAV:  12    -0.174375245781E+04   -0.32646E-02   -0.34258E-02 25776   0.996E-01    0.165E-01
DAV:  13    -0.174375767631E+04   -0.52185E-02   -0.52577E-02 35592   0.522E-01    0.140E-01
DAV:  14    -0.174375784193E+04   -0.16562E-03   -0.34506E-03 26928   0.359E-01    0.117E-01
DAV:  15    -0.174375805421E+04   -0.21228E-03   -0.17658E-03 29280   0.350E-01    0.902E-02
DAV:  16    -0.174375822670E+04   -0.17249E-03   -0.49849E-04 23176   0.279E-01    0.616E-02
DAV:  17    -0.174375834710E+04   -0.12041E-03   -0.12428E-03 20144   0.146E-01    0.488E-02
DAV:  18    -0.174375854995E+04   -0.20285E-03   -0.20949E-03 17336   0.105E-01    0.955E-02
DAV:  19    -0.174375858619E+04   -0.36238E-04   -0.19197E-04 16880   0.898E-02    0.114E-01
DAV:  20    -0.174375854672E+04    0.39465E-04   -0.10348E-04 16424   0.153E-01    0.931E-02
DAV:  21    -0.174375847030E+04    0.76428E-04   -0.21278E-05 12008   0.199E-01    0.766E-02
DAV:  22    -0.174375841294E+04    0.57357E-04   -0.57565E-05 17536   0.331E-01    0.503E-02
DAV:  23    -0.174375842407E+04   -0.11131E-04   -0.15121E-04 20392   0.426E-02    0.441E-02
DAV:  24    -0.174375842321E+04    0.86077E-06   -0.11228E-05 11592   0.382E-02
   1 F= -.17437584E+04 E0= -.17436492E+04  d E =-.218537E+00
```

Its density was then held while many empty bands were found on other meshes. ε₂ is the sum of the squared dipoles of all the vertical transitions at each energy, broadened by Gaussians of 0.2 eV, and ε₁ follows from it by the Kramers–Kronig relation. This treats electrons and holes as independent, so it has no excitons, no local fields and no transitions that need a phonon. These are the optical run's main settings.

```
ENCUT = 600
NBANDS = 886
ISMEAR = 0
SIGMA = 0.2
METAGGA = R2SCAN
LUSE_VDW = True
BPARAM = 11.95
CPARAM = 0.0093
ICHARG = 11
LOPTICS = True
OMEGAMAX = 120
NEDOS = 12001
CSHIFT = 0.01
```

#### Convergence

Bands cross the Fermi level, so there is no gap, and the free electrons screen light with a plasma energy ωp, which their velocities at the Fermi level set. The run has no spin. Magnetic order or a larger cell, which it doesn't allow, could open a gap. A run is complete up to its top band's lowest level, measured from the Fermi level, and VASP rounds the number of bands up to suit its processors.

On the 2×2×2 mesh VASP gives this tensor of ωp², in eV²:

```
 plasma frequency squared (from intraband transitions)
       0.000       0.000       0.000
       0.000       0.000       0.000
       0.000       0.000       0.000
```

On the 3×3×2 mesh VASP gives this tensor of ωp², in eV²:

```
 plasma frequency squared (from intraband transitions)
       0.481      -0.000      -0.029
      -0.000       0.337       0.000
      -0.029       0.000       0.302
```

On the 3×3×3 mesh VASP gives this tensor of ωp², in eV²:

```
 plasma frequency squared (from intraband transitions)
       0.660       0.000       0.065
       0.000       0.307       0.000
       0.065       0.000       0.589
```

| Mesh | Distinct points | Bands | Complete to (eV) | ωp² along x (eV²) | Along y | Along z |
| --- | --- | --- | --- | --- | --- | --- |
| 2×2×2 | 6 | 896 | 17.96 | 0.00 | 0.00 | 0.00 |
| 3×3×2 | 8 | 896 | 17.96 | 0.48 | 0.34 | 0.30 |
| 3×3×3 | 10 | 896 | 17.96 | 0.66 | 0.31 | 0.59 |

A metal's sums are rough, so the meshes are averaged. Symmetry cancels the velocity at every point of the 2×2×2 mesh, so its ωp² is left out of the mean, and it takes the others'. The free electrons add −ωp² / (ω (ω + iγ)) to the tensor, with an assumed damping γ of 0.1 eV. VASP's mean ωp² is 0.446 eV², whose root is 0.67 eV. That is rough, and its filling is smeared by 0.2 eV. The calculation of the carriers, which interpolates the bands to a far denser mesh, gave principal plasma energies of 0.582, 0.597 and 0.691 eV. Those are used from here on, along their own axes: 0.582 eV along (0.00, 1.00, 0.00), 0.597 eV along (-0.38, 0.00, 0.92) and 0.691 eV along (0.92, 0.00, 0.38).

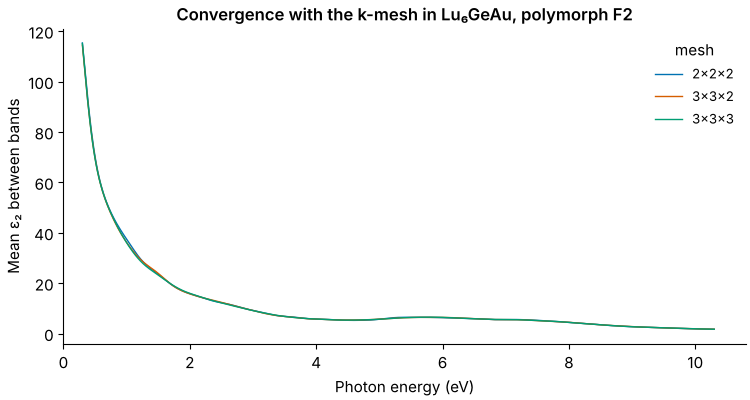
The mean ε₂ of transitions between bands on each k-mesh, as calculated, with no shift and no further smoothing.

#### The spectrum

 These are rows of VASP's imaginary part, every 0.1 eV and then every 0.5, on the 3×3×3 mesh, which has only the transitions between bands.

```
  frequency dependent IMAGINARY DIELECTRIC FUNCTION (independent particle, no local field effects) density-density
     E(ev)      X         Y         Z
    0.100000   96.916508   92.753800  102.769978
    0.200000  131.352576  126.461180  137.507803
    0.300000  115.583948  111.216811  118.450335
    0.400000   89.686377   85.801438   89.756550
    0.500000   70.741332   68.370650   69.324169
    0.600000   59.230680   58.666736   56.350274
    0.700000   52.377063   52.457641   47.456276
    0.800000   47.565775   47.162475   40.729266
    0.900000   43.255689   42.208771   35.481493
    1.000000   38.907569   37.947488   31.266906
    1.100000   34.602347   34.689837   27.722355
    1.200000   30.706150   32.262106   24.868376
    1.300000   27.505664   30.251138   22.839763
    1.400000   25.083865   28.251282   21.504482
    1.500000   23.224104   25.883349   20.482965
    1.600000   21.565110   23.237694   19.432478
    1.700000   19.968786   20.799750   18.293114
    1.800000   18.500513   18.757073   17.261611
    1.900000   17.213818   17.068662   16.511559
    2.000000   16.050850   15.824417   15.957639
    2.100000   14.879377   15.057160   15.362963
    2.200000   13.655556   14.542460   14.682609
    2.300000   12.493103   13.993854   14.069025
    2.400000   11.564004   13.287771   13.568160
    2.500000   10.938585   12.444858   13.079848
    2.600000   10.558518   11.492959   12.516438
    2.700000   10.339149   10.476343   11.866204
    2.800000   10.133924    9.528244   11.185351
    2.900000    9.754578    8.775528   10.529054
    3.000000    9.196990    8.235095    9.858842
    3.100000    8.631716    7.836474    9.125150
    3.200000    8.156667    7.492134    8.389447
    3.300000    7.748632    7.155066    7.737379
    3.400000    7.367822    6.850982    7.189691
    3.500000    6.985194    6.631643    6.749628
    3.600000    6.593837    6.478252    6.418584
    3.700000    6.247499    6.323094    6.160318
    3.800000    6.012186    6.148884    5.936815
    3.900000    5.877371    5.975859    5.769857
    4.000000    5.774096    5.798664    5.691918
    4.100000    5.654658    5.599820    5.662024
    4.200000    5.534004    5.389254    5.613527
    4.300000    5.459645    5.200687    5.551439
    4.400000    5.437644    5.056694    5.525169
    4.500000    5.442233    4.967955    5.545648
    4.600000    5.486947    4.938323    5.579558
    4.700000    5.588277    4.951832    5.605822
    4.800000    5.699747    4.990837    5.651665
    4.900000    5.781850    5.065676    5.768619
    5.000000    5.868658    5.203196    5.961133
    5.100000    6.005615    5.409432    6.156446
    5.200000    6.184091    5.644335    6.300121
    5.300000    6.334194    5.833797    6.420946
    5.400000    6.382600    5.942181    6.562136
    5.500000    6.353213    6.011033    6.726045
    5.600000    6.329690    6.082233    6.873390
    5.700000    6.335831    6.144066    6.948670
    5.800000    6.345117    6.174421    6.941534
    5.900000    6.339135    6.174082    6.884672
    6.000000    6.296375    6.159866    6.784445
    6.100000    6.172254    6.146798    6.639973
    6.200000    5.955107    6.137766    6.494230
    6.300000    5.717611    6.130295    6.377803
    6.400000    5.540254    6.107942    6.264556
    6.500000    5.423781    6.038346    6.140572
    6.600000    5.330454    5.924134    6.021099
    6.700000    5.258099    5.820604    5.899258
    6.800000    5.225702    5.771150    5.772283
    6.900000    5.227186    5.770611    5.667617
    7.000000    5.241068    5.782374    5.612359
    7.100000    5.250529    5.756817    5.590026
    7.200000    5.246224    5.660126    5.535564
    7.300000    5.242013    5.506084    5.405368
    7.400000    5.249243    5.336501    5.226916
    7.500000    5.241710    5.184941    5.060668
    7.600000    5.202016    5.059440    4.923358
    7.700000    5.135786    4.927698    4.781245
    7.800000    5.025391    4.759112    4.616262
    7.900000    4.854386    4.568147    4.433984
    8.000000    4.645383    4.376276    4.240207
    8.100000    4.423508    4.189799    4.048961
    8.200000    4.198362    4.015205    3.865236
    8.300000    3.986056    3.849931    3.677689
    8.400000    3.795184    3.680634    3.491326
    8.500000    3.610017    3.500117    3.320052
    8.600000    3.412779    3.315349    3.163342
    8.700000    3.201957    3.147690    3.017870
    8.800000    2.995083    3.016392    2.878823
    8.900000    2.818469    2.917663    2.736299
    9.000000    2.687611    2.831604    2.596106
    9.100000    2.595671    2.745260    2.481740
    9.200000    2.518268    2.653567    2.403628
    9.300000    2.436768    2.550946    2.341733
    9.400000    2.353785    2.444626    2.268166
    9.500000    2.281399    2.349406    2.176983
    9.600000    2.221081    2.260486    2.081820
    9.700000    2.162122    2.166299    1.997747
    9.800000    2.093346    2.070706    1.930182
    9.900000    2.015655    1.978536    1.873564
   10.000000    1.941601    1.889080    1.813126
   10.100000    1.877575    1.809529    1.737309
   10.200000    1.817757    1.751731    1.658535
   10.300000    1.758147    1.714298    1.600639
   10.500000    1.647797    1.639872    1.552235
   11.000000    1.328769    1.397979    1.383961
   11.500000    1.087572    1.147513    1.154384
   12.000000    0.838839    0.926117    0.898961
   12.500000    0.744471    0.774895    0.772175
   13.000000    0.699397    0.702108    0.698835
   13.500000    0.599158    0.593974    0.579116
   14.000000    0.501171    0.494489    0.478534
   14.500000    0.418877    0.408803    0.396435
   15.000000    0.354158    0.353751    0.353833
   15.500000    0.320109    0.330648    0.321112
   16.000000    0.300718    0.303733    0.304864
   16.500000    0.293777    0.303883    0.310132
   17.000000    0.291054    0.295869    0.300704
   17.500000    0.283651    0.278856    0.289125
```

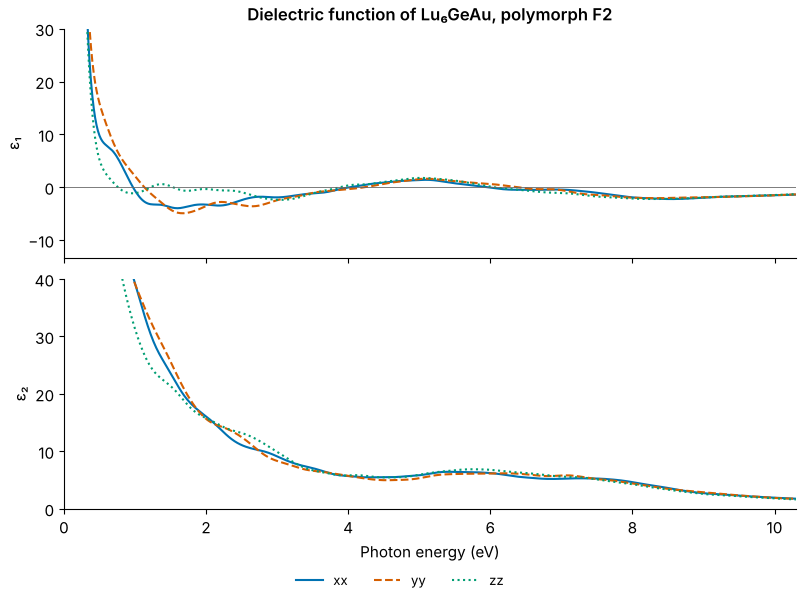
The real (top) and imaginary (bottom) diagonal parts of the dielectric tensor from independent transitions in r²SCAN+rVV10, with the free electrons' term. It is drawn from 0.1 eV, with the scales cut.

The table gives the tensor that results, in the axes above, each value as a mean over 0.02 eV. The complex index is n + ik = √ε, the absorption coefficient is α = 4πk/λ, and the reflectance face on is |(√ε − 1)/(√ε + 1)|². In the table n, k and α are those of the mean of the tensor's diagonal, and R is the mean over its three principal polarisations.

| Energy (eV) | ε₁ xx | ε₁ yy | ε₁ zz | ε₂ xx | ε₂ yy | ε₂ zz | n | k | α (1/µm) | R (%) |
| --- | --- | --- | --- | --- | --- | --- | --- | --- | --- | --- |
| 0.2 | 96.45 | 97.06 | 95.38 | 140.39 | 126.20 | 137.45 | 11.443 | 5.885 | 11.93 | 75.8 |
| 0.3 | 41.29 | 46.38 | 39.55 | 119.66 | 110.19 | 118.82 | 9.114 | 6.376 | 19.39 | 74.5 |
| 0.4 | 17.27 | 23.84 | 13.98 | 91.15 | 86.08 | 90.92 | 7.403 | 6.037 | 24.47 | 72.4 |
| 0.5 | 9.80 | 15.92 | 5.23 | 70.79 | 69.55 | 69.98 | 6.371 | 5.502 | 27.88 | 69.9 |
| 0.6 | 7.89 | 11.76 | 2.40 | 58.70 | 59.74 | 56.68 | 5.752 | 5.074 | 30.85 | 67.8 |
| 0.7 | 6.64 | 8.30 | 0.82 | 51.94 | 52.81 | 47.98 | 5.312 | 4.792 | 34.00 | 66.2 |
| 0.8 | 4.47 | 5.66 | -0.43 | 47.47 | 47.15 | 41.30 | 4.932 | 4.593 | 37.24 | 65.0 |
| 0.9 | 1.81 | 3.78 | -1.06 | 43.41 | 42.68 | 35.79 | 4.592 | 4.424 | 40.36 | 63.9 |
| 1.0 | -0.63 | 2.11 | -1.13 | 39.25 | 39.16 | 31.34 | 4.284 | 4.270 | 43.28 | 62.8 |
| 1.1 | -2.37 | 0.48 | -0.78 | 35.03 | 36.07 | 27.77 | 4.005 | 4.115 | 45.87 | 61.7 |
| 1.2 | -3.16 | -0.93 | -0.13 | 31.10 | 33.18 | 25.15 | 3.771 | 3.953 | 48.08 | 60.6 |
| 1.3 | -3.27 | -2.10 | 0.44 | 28.01 | 30.58 | 23.45 | 3.588 | 3.810 | 50.21 | 59.5 |
| 1.4 | -3.40 | -3.23 | 0.57 | 25.72 | 28.17 | 22.36 | 3.426 | 3.709 | 52.63 | 58.8 |
| 1.5 | -3.78 | -4.23 | 0.20 | 23.63 | 25.65 | 21.37 | 3.247 | 3.626 | 55.13 | 58.2 |
| 1.6 | -3.97 | -4.82 | -0.35 | 21.47 | 23.05 | 20.12 | 3.059 | 3.522 | 57.12 | 57.6 |
| 1.7 | -3.77 | -4.91 | -0.66 | 19.57 | 20.64 | 18.67 | 2.895 | 3.390 | 58.41 | 56.5 |
| 1.8 | -3.45 | -4.64 | -0.61 | 18.14 | 18.58 | 17.36 | 2.771 | 3.253 | 59.34 | 55.3 |
| 1.9 | -3.28 | -4.16 | -0.41 | 17.05 | 16.91 | 16.42 | 2.681 | 3.131 | 60.30 | 54.1 |
| 2.0 | -3.29 | -3.57 | -0.34 | 16.07 | 15.65 | 15.77 | 2.609 | 3.034 | 61.51 | 53.2 |
| 2.1 | -3.41 | -3.03 | -0.46 | 15.05 | 14.85 | 15.17 | 2.539 | 2.958 | 62.96 | 52.4 |
| 2.2 | -3.47 | -2.79 | -0.59 | 13.89 | 14.36 | 14.51 | 2.465 | 2.891 | 64.46 | 51.7 |
| 2.3 | -3.28 | -2.88 | -0.61 | 12.73 | 13.89 | 13.93 | 2.392 | 2.825 | 65.86 | 51.1 |
| 2.4 | -2.88 | -3.13 | -0.69 | 11.77 | 13.26 | 13.54 | 2.325 | 2.764 | 67.23 | 50.4 |
| 2.5 | -2.43 | -3.39 | -0.94 | 11.09 | 12.47 | 13.19 | 2.259 | 2.712 | 68.72 | 49.9 |
| 2.6 | -2.06 | -3.58 | -1.32 | 10.64 | 11.55 | 12.74 | 2.185 | 2.664 | 70.20 | 49.4 |
| 2.7 | -1.84 | -3.57 | -1.72 | 10.32 | 10.52 | 12.15 | 2.107 | 2.610 | 71.44 | 48.9 |
| 2.8 | -1.80 | -3.30 | -2.04 | 10.04 | 9.56 | 11.45 | 2.030 | 2.550 | 72.36 | 48.4 |
| 2.9 | -1.88 | -2.87 | -2.26 | 9.64 | 8.82 | 10.69 | 1.957 | 2.483 | 72.99 | 47.6 |
| 3.0 | -1.92 | -2.46 | -2.37 | 9.12 | 8.32 | 9.90 | 1.889 | 2.412 | 73.34 | 46.7 |
| 3.1 | -1.84 | -2.15 | -2.37 | 8.57 | 7.93 | 9.11 | 1.827 | 2.336 | 73.41 | 45.7 |
| 3.2 | -1.67 | -1.92 | -2.24 | 8.08 | 7.55 | 8.33 | 1.772 | 2.254 | 73.12 | 44.5 |
| 3.3 | -1.47 | -1.67 | -1.96 | 7.68 | 7.15 | 7.63 | 1.729 | 2.166 | 72.44 | 43.0 |
| 3.4 | -1.30 | -1.36 | -1.58 | 7.36 | 6.82 | 7.07 | 1.705 | 2.078 | 71.60 | 41.4 |
| 3.5 | -1.18 | -1.06 | -1.17 | 7.07 | 6.61 | 6.69 | 1.696 | 2.002 | 71.03 | 39.8 |
| 3.6 | -1.08 | -0.86 | -0.83 | 6.73 | 6.48 | 6.43 | 1.686 | 1.941 | 70.81 | 38.6 |
| 3.7 | -0.91 | -0.73 | -0.56 | 6.33 | 6.31 | 6.20 | 1.672 | 1.879 | 70.47 | 37.3 |
| 3.8 | -0.63 | -0.61 | -0.28 | 6.00 | 6.12 | 5.97 | 1.665 | 1.811 | 69.74 | 35.8 |
| 3.9 | -0.31 | -0.49 | 0.05 | 5.80 | 5.93 | 5.82 | 1.674 | 1.747 | 69.05 | 34.4 |
| 4.0 | -0.06 | -0.37 | 0.34 | 5.69 | 5.74 | 5.80 | 1.690 | 1.698 | 68.86 | 33.3 |
| 4.1 | 0.15 | -0.23 | 0.48 | 5.58 | 5.53 | 5.84 | 1.701 | 1.661 | 69.03 | 32.4 |
| 4.2 | 0.37 | -0.06 | 0.52 | 5.49 | 5.33 | 5.79 | 1.706 | 1.623 | 69.09 | 31.5 |
| 4.3 | 0.58 | 0.15 | 0.60 | 5.46 | 5.16 | 5.64 | 1.715 | 1.580 | 68.88 | 30.5 |
| 4.4 | 0.75 | 0.38 | 0.78 | 5.48 | 5.03 | 5.51 | 1.734 | 1.540 | 68.67 | 29.6 |
| 4.5 | 0.87 | 0.63 | 0.99 | 5.48 | 4.97 | 5.46 | 1.760 | 1.506 | 68.71 | 28.8 |
| 4.6 | 1.01 | 0.85 | 1.17 | 5.49 | 4.97 | 5.46 | 1.790 | 1.482 | 69.10 | 28.3 |
| 4.7 | 1.14 | 1.04 | 1.33 | 5.54 | 5.01 | 5.48 | 1.822 | 1.466 | 69.83 | 27.9 |
| 4.8 | 1.24 | 1.21 | 1.51 | 5.63 | 5.05 | 5.54 | 1.856 | 1.457 | 70.88 | 27.8 |
| 4.9 | 1.30 | 1.40 | 1.68 | 5.72 | 5.14 | 5.69 | 1.893 | 1.457 | 72.37 | 27.8 |
| 5.0 | 1.37 | 1.55 | 1.76 | 5.82 | 5.31 | 5.91 | 1.930 | 1.472 | 74.60 | 28.2 |
| 5.1 | 1.40 | 1.61 | 1.74 | 6.00 | 5.54 | 6.13 | 1.960 | 1.503 | 77.69 | 28.9 |
| 5.2 | 1.33 | 1.55 | 1.65 | 6.21 | 5.77 | 6.31 | 1.974 | 1.544 | 81.39 | 29.7 |
| 5.3 | 1.15 | 1.42 | 1.54 | 6.37 | 5.92 | 6.45 | 1.971 | 1.586 | 85.18 | 30.5 |
| 5.4 | 0.93 | 1.27 | 1.42 | 6.43 | 6.00 | 6.58 | 1.956 | 1.619 | 88.63 | 31.1 |
| 5.5 | 0.74 | 1.15 | 1.26 | 6.41 | 6.04 | 6.70 | 1.939 | 1.646 | 91.77 | 31.7 |
| 5.6 | 0.59 | 1.03 | 1.06 | 6.39 | 6.07 | 6.81 | 1.921 | 1.672 | 94.90 | 32.2 |
| 5.7 | 0.44 | 0.91 | 0.83 | 6.38 | 6.09 | 6.87 | 1.899 | 1.697 | 98.02 | 32.7 |
| 5.8 | 0.27 | 0.81 | 0.59 | 6.35 | 6.09 | 6.87 | 1.873 | 1.718 | 101.00 | 33.1 |
| 5.9 | 0.10 | 0.71 | 0.35 | 6.29 | 6.10 | 6.84 | 1.845 | 1.737 | 103.88 | 33.6 |
| 6.0 | -0.08 | 0.61 | 0.12 | 6.21 | 6.12 | 6.77 | 1.815 | 1.755 | 106.70 | 34.0 |
| 6.1 | -0.26 | 0.48 | -0.09 | 6.08 | 6.15 | 6.65 | 1.781 | 1.768 | 109.31 | 34.4 |
| 6.2 | -0.39 | 0.32 | -0.24 | 5.91 | 6.17 | 6.51 | 1.745 | 1.775 | 111.56 | 34.7 |
| 6.3 | -0.46 | 0.14 | -0.36 | 5.72 | 6.15 | 6.40 | 1.713 | 1.778 | 113.52 | 34.9 |
| 6.4 | -0.48 | -0.04 | -0.48 | 5.56 | 6.09 | 6.32 | 1.683 | 1.779 | 115.43 | 35.1 |
| 6.5 | -0.49 | -0.20 | -0.63 | 5.45 | 5.99 | 6.22 | 1.653 | 1.781 | 117.34 | 35.2 |
| 6.6 | -0.50 | -0.32 | -0.77 | 5.34 | 5.86 | 6.11 | 1.622 | 1.779 | 118.97 | 35.3 |
| 6.7 | -0.49 | -0.37 | -0.90 | 5.25 | 5.73 | 5.97 | 1.596 | 1.770 | 120.20 | 35.3 |
| 6.8 | -0.46 | -0.37 | -0.99 | 5.19 | 5.68 | 5.82 | 1.580 | 1.762 | 121.41 | 35.2 |
| 6.9 | -0.44 | -0.41 | -1.05 | 5.19 | 5.72 | 5.69 | 1.571 | 1.761 | 123.16 | 35.3 |
| 7.0 | -0.45 | -0.55 | -1.10 | 5.22 | 5.79 | 5.60 | 1.562 | 1.772 | 125.71 | 35.6 |
| 7.1 | -0.51 | -0.79 | -1.17 | 5.26 | 5.81 | 5.55 | 1.546 | 1.792 | 128.95 | 36.2 |
| 7.2 | -0.62 | -1.05 | -1.29 | 5.29 | 5.71 | 5.51 | 1.517 | 1.814 | 132.36 | 36.9 |
| 7.3 | -0.75 | -1.26 | -1.46 | 5.29 | 5.53 | 5.43 | 1.480 | 1.830 | 135.37 | 37.7 |
| 7.4 | -0.89 | -1.39 | -1.62 | 5.28 | 5.33 | 5.29 | 1.441 | 1.838 | 137.84 | 38.3 |
| 7.5 | -1.05 | -1.46 | -1.76 | 5.26 | 5.17 | 5.11 | 1.405 | 1.842 | 140.06 | 38.8 |
| 7.6 | -1.23 | -1.54 | -1.85 | 5.20 | 5.05 | 4.93 | 1.369 | 1.848 | 142.33 | 39.4 |
| 7.7 | -1.41 | -1.66 | -1.92 | 5.11 | 4.94 | 4.75 | 1.331 | 1.854 | 144.66 | 40.0 |
| 7.8 | -1.59 | -1.80 | -1.98 | 4.99 | 4.78 | 4.60 | 1.289 | 1.858 | 146.85 | 40.7 |
| 7.9 | -1.77 | -1.90 | -2.06 | 4.83 | 4.58 | 4.45 | 1.243 | 1.859 | 148.82 | 41.4 |
| 8.0 | -1.92 | -1.97 | -2.14 | 4.63 | 4.39 | 4.27 | 1.195 | 1.854 | 150.37 | 42.1 |
| 8.1 | -2.02 | -2.02 | -2.20 | 4.41 | 4.19 | 4.07 | 1.146 | 1.843 | 151.28 | 42.7 |
| 8.2 | -2.08 | -2.05 | -2.23 | 4.21 | 4.00 | 3.87 | 1.102 | 1.826 | 151.73 | 43.2 |
| 8.3 | -2.13 | -2.06 | -2.23 | 4.02 | 3.82 | 3.68 | 1.062 | 1.808 | 152.11 | 43.6 |
| 8.4 | -2.19 | -2.06 | -2.22 | 3.83 | 3.64 | 3.50 | 1.021 | 1.790 | 152.36 | 44.0 |
| 8.5 | -2.23 | -2.04 | -2.20 | 3.61 | 3.46 | 3.32 | 0.981 | 1.767 | 152.21 | 44.3 |
| 8.6 | -2.23 | -2.00 | -2.17 | 3.39 | 3.32 | 3.16 | 0.945 | 1.740 | 151.67 | 44.5 |
| 8.7 | -2.20 | -1.97 | -2.13 | 3.18 | 3.20 | 3.00 | 0.913 | 1.712 | 150.96 | 44.6 |
| 8.8 | -2.13 | -1.94 | -2.09 | 2.99 | 3.08 | 2.86 | 0.884 | 1.684 | 150.21 | 44.7 |
| 8.9 | -2.05 | -1.92 | -2.04 | 2.83 | 2.97 | 2.71 | 0.857 | 1.656 | 149.35 | 44.6 |
| 9.0 | -1.97 | -1.91 | -1.97 | 2.70 | 2.85 | 2.57 | 0.834 | 1.626 | 148.29 | 44.5 |
| 9.1 | -1.89 | -1.88 | -1.88 | 2.61 | 2.74 | 2.47 | 0.816 | 1.596 | 147.24 | 44.2 |
| 9.2 | -1.83 | -1.85 | -1.81 | 2.53 | 2.63 | 2.40 | 0.802 | 1.572 | 146.60 | 43.9 |
| 9.3 | -1.79 | -1.82 | -1.77 | 2.46 | 2.51 | 2.34 | 0.786 | 1.552 | 146.32 | 43.9 |
| 9.4 | -1.76 | -1.78 | -1.74 | 2.37 | 2.41 | 2.26 | 0.767 | 1.532 | 145.97 | 43.9 |
| 9.5 | -1.72 | -1.73 | -1.71 | 2.28 | 2.32 | 2.17 | 0.748 | 1.510 | 145.40 | 43.9 |
| 9.6 | -1.68 | -1.70 | -1.66 | 2.20 | 2.24 | 2.08 | 0.730 | 1.487 | 144.71 | 43.9 |
| 9.7 | -1.63 | -1.67 | -1.61 | 2.12 | 2.15 | 2.01 | 0.714 | 1.465 | 144.03 | 43.8 |
| 9.8 | -1.59 | -1.63 | -1.56 | 2.05 | 2.05 | 1.94 | 0.698 | 1.443 | 143.32 | 43.8 |
| 9.9 | -1.55 | -1.58 | -1.52 | 1.98 | 1.96 | 1.87 | 0.682 | 1.420 | 142.47 | 43.7 |
| 10.0 | -1.50 | -1.52 | -1.48 | 1.92 | 1.88 | 1.80 | 0.668 | 1.396 | 141.44 | 43.5 |
| 10.1 | -1.47 | -1.45 | -1.43 | 1.86 | 1.82 | 1.73 | 0.657 | 1.372 | 140.43 | 43.2 |
| 10.2 | -1.44 | -1.40 | -1.37 | 1.81 | 1.78 | 1.66 | 0.648 | 1.350 | 139.56 | 42.9 |
| 10.5 | -1.34 | -1.29 | -1.21 | 1.65 | 1.65 | 1.54 | 0.623 | 1.293 | 137.59 | 42.1 |
| 11.0 | -1.22 | -1.19 | -1.08 | 1.34 | 1.41 | 1.38 | 0.565 | 1.217 | 135.66 | 42.5 |
| 11.5 | -1.06 | -1.03 | -1.00 | 1.09 | 1.13 | 1.16 | 0.498 | 1.131 | 131.77 | 43.5 |
| 12.0 | -0.81 | -0.83 | -0.81 | 0.83 | 0.93 | 0.91 | 0.441 | 1.006 | 122.37 | 42.9 |
| 12.5 | -0.59 | -0.64 | -0.63 | 0.74 | 0.78 | 0.78 | 0.428 | 0.896 | 113.55 | 39.8 |
| 13.0 | -0.46 | -0.50 | -0.49 | 0.70 | 0.70 | 0.70 | 0.430 | 0.816 | 107.55 | 36.6 |
| 13.5 | -0.36 | -0.39 | -0.37 | 0.60 | 0.60 | 0.58 | 0.405 | 0.732 | 100.20 | 35.5 |
| 14.0 | -0.25 | -0.27 | -0.24 | 0.50 | 0.49 | 0.48 | 0.387 | 0.634 | 89.99 | 33.4 |
| 14.5 | -0.12 | -0.13 | -0.12 | 0.42 | 0.40 | 0.39 | 0.386 | 0.522 | 76.73 | 29.6 |
| 15.0 | 0.01 | 0.01 | 0.02 | 0.35 | 0.35 | 0.35 | 0.426 | 0.412 | 62.57 | 22.7 |
| 15.5 | 0.12 | 0.11 | 0.14 | 0.32 | 0.33 | 0.32 | 0.485 | 0.334 | 52.45 | 16.3 |
| 16.0 | 0.22 | 0.21 | 0.24 | 0.30 | 0.31 | 0.31 | 0.547 | 0.279 | 45.26 | 11.5 |
| 16.5 | 0.30 | 0.29 | 0.32 | 0.30 | 0.30 | 0.31 | 0.605 | 0.251 | 41.99 | 8.3 |
| 17.0 | 0.37 | 0.35 | 0.37 | 0.29 | 0.30 | 0.31 | 0.646 | 0.231 | 39.82 | 6.5 |
| 17.5 | 0.42 | 0.40 | 0.42 | 0.28 | 0.28 | 0.29 | 0.675 | 0.210 | 37.20 | 5.2 |

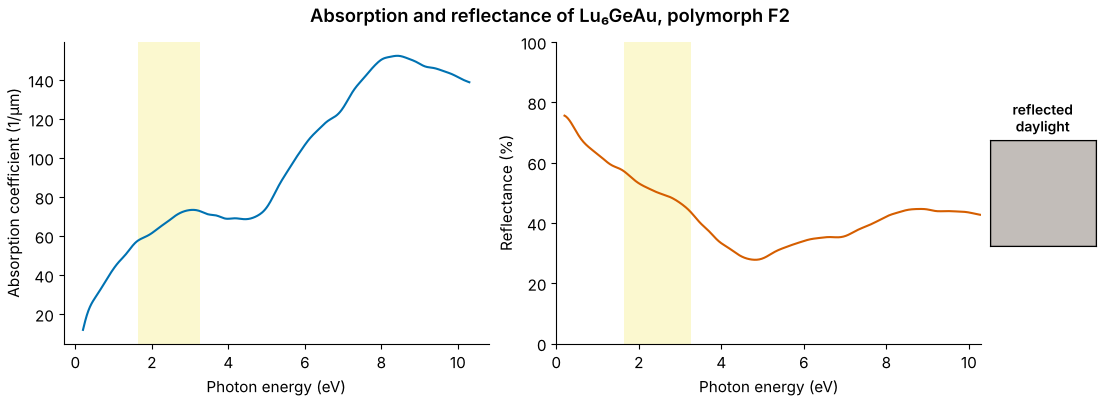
The absorption coefficient of the mean permittivity (left), and the reflectance face on as a mean over polarisations, smoothed by 0.05 eV (middle). Yellow marks the visible range. The square is the colour of reflected daylight.

Reflected daylight has the CIELAB coordinates L* 77, a* 1, b* 3, which is light grey.

These are the most prominent peaks of the mean ε₂ between bands below 10 eV, after smoothing by 0.1 eV.

| Energy (eV) | ε₂ |
| --- | --- |
| 5.72 | 6.43 |

#### Energy loss and films

A fast electron loses energy in proportion to −Im(1/ε), which peaks at a plasmon, where ε₁ passes through zero. A peak at which ε₁ stays far from zero comes from transitions between bands, and the main plasmon can lie above the range shown. Local fields, which are left out, move such peaks.

A free-standing film of thickness d passes the share |(1 − r²) e^(iδ) / (1 − r² e^(2iδ))|² of the light, with r = (√ε − 1)/(√ε + 1) and δ = 2π √ε d/λ. The table gives it in %, for the mean permittivity.

| Wavelength (nm) | 5 nm | 20 nm | 50 nm |
| --- | --- | --- | --- |
| 193 | 44.7 | 8.3 | 0.3 |
| 248 | 54.1 | 16.2 | 2.0 |
| 355 | 58.6 | 18.2 | 2.5 |
| 405 | 55.1 | 15.5 | 1.9 |
| 486 | 51.6 | 13.9 | 1.9 |
| 589 | 50.8 | 13.7 | 2.2 |
| 656 | 50.4 | 13.6 | 2.3 |
| 1064 | 47.2 | 12.4 | 2.7 |
| 1550 | 47.0 | 12.4 | 3.1 |
| 2500 | 47.9 | 12.9 | 3.4 |

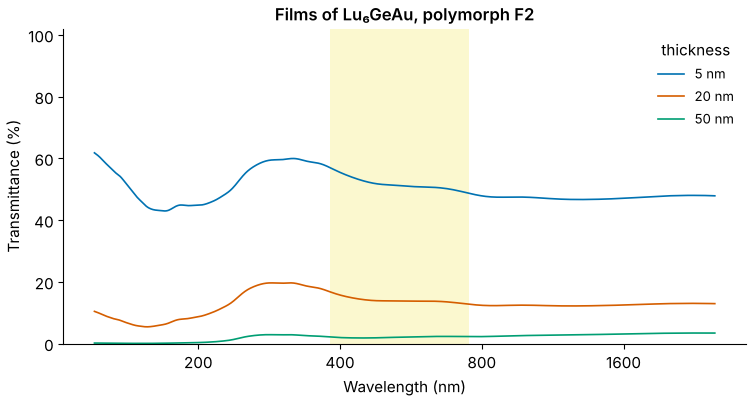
The transmittance of free-standing films of fine grains. Yellow marks the visible range.

#### Error bars

Each value was found again on each mesh alone. Its error bar is their standard deviation. The meshes are close to each other, so that covers only part of the sampling's error, and not the smearing, the functional or the assumed damping. Every mesh has the carriers' plasma energies, whose own error is left out.

|  | Value | 2×2×2 | 3×3×2 | 3×3×3 | ± |
| --- | --- | --- | --- | --- | --- |
| Reflectance at 193 nm (%) | 35.1 | 34.9 | 35.3 | 35.1 | 0.2 |
| Reflectance at 450 nm (%) | 48.6 | 48.9 | 48.7 | 48.4 | 0.3 |
| Reflectance at 589 nm (%) | 52.3 | 52.4 | 52.2 | 52.4 | 0.2 |
| Reflectance at 1550 nm (%) | 65.0 | 65.0 | 64.9 | 65.1 | 0.1 |

#### Limits

n, k, α, the loss function and the films use the plain mean of ε, which is rough wherever ε₁ has unlike signs along the axes.



Further known sources of error: the limited number of empty bands.

## Fermi surface and conduction of Lu6GeAu (F2)

The bands are VASP's, in r²SCAN, with a Hubbard U where the polymorph has one.

The values are those of state F2-1, which stands for 85% of the polymorph at 300 K. The other orderings are left out.

The cell, in Å, is the one relaxed in r²SCAN+rVV10, with 48 atoms. Tensors are in its Cartesian frame.

```
    9.1025    -6.0283     0.0019
    9.1025     6.0283     0.0019
   -2.4022     0.0000    11.1192
```

The density was found in r²SCAN without spin polarisation or U, in VASP, with plane waves to 500 eV on a 4×4×3 mesh. The levels were then calculated on an 8×8×6 mesh, at 114 distinct points, and BoltzTraP2's Fourier series carried them to a 49×49×45 one. All that took 22687 s on 60 CPUs (AMD EPYC). These are the levels of the 8 bands that come nearest to the Fermi level, in eV from VASP's value of it, at the 114 points where one is nearest.

| k | Band 546 | Band 547 | Band 548 | Band 549 | Band 550 | Band 551 | Band 552 | Band 553 |
| --- | --- | --- | --- | --- | --- | --- | --- | --- |
| (−0.25, 0.25, 0) | −0.134 | −0.094 | −0.029 | −0.008 | 0.000 | 0.051 | 0.053 | 0.203 |
| (−0.125, −0.125, 0.167) | −0.165 | −0.080 | −0.009 | 0.000 | 0.085 | 0.101 | 0.124 | 0.141 |
| (0.5, 0.125, 0.5) | −0.168 | −0.117 | −0.077 | −0.052 | 0.000 | 0.070 | 0.115 | 0.162 |
| (−0.375, 0.125, 0.5) | −0.191 | −0.120 | −0.088 | −0.055 | 0.000 | 0.075 | 0.095 | 0.140 |
| (0.25, 0, 0) | −0.119 | −0.085 | −0.020 | 0.001 | 0.029 | 0.092 | 0.111 | 0.137 |
| (0.5, 0, 0.167) | −0.157 | −0.101 | −0.073 | −0.036 | −0.001 | 0.054 | 0.096 | 0.173 |
| (0.125, 0.125, 0.167) | −0.151 | −0.133 | −0.041 | −0.015 | 0.001 | 0.068 | 0.117 | 0.145 |
| (0.5, 0.375, 0.167) | −0.141 | −0.111 | −0.054 | −0.040 | −0.001 | 0.092 | 0.157 | 0.184 |
| (−0.125, −0.25, 0.167) | −0.148 | −0.080 | −0.037 | −0.001 | 0.079 | 0.097 | 0.117 | 0.134 |
| (−0.375, 0.375, 0.5) | −0.215 | −0.102 | −0.051 | −0.004 | 0.001 | 0.064 | 0.114 | 0.155 |
| (−0.25, 0, 0.167) | −0.133 | −0.071 | −0.041 | −0.002 | 0.057 | 0.093 | 0.104 | 0.139 |
| (0.5, 0.5, 0.5) | −0.164 | −0.095 | −0.072 | 0.002 | 0.013 | 0.100 | 0.105 | 0.125 |
| (0.125, 0, 0) | −0.130 | −0.094 | 0.003 | 0.030 | 0.061 | 0.088 | 0.111 | 0.171 |
| (0.25, 0, 0.333) | −0.179 | −0.129 | −0.086 | −0.046 | 0.003 | 0.063 | 0.107 | 0.160 |
| (−0.375, 0, 0.333) | −0.158 | −0.098 | −0.064 | −0.026 | −0.003 | 0.082 | 0.122 | 0.169 |
| (−0.125, 0.125, 0.333) | −0.181 | −0.129 | −0.082 | −0.003 | 0.038 | 0.071 | 0.119 | 0.130 |
| (0.125, 0.125, 0) | −0.137 | −0.088 | −0.019 | −0.004 | 0.051 | 0.079 | 0.096 | 0.175 |
| (0.5, 0.5, 0.167) | −0.138 | −0.086 | −0.043 | −0.026 | 0.004 | 0.092 | 0.175 | 0.202 |
| (0, 0, 0) | −0.140 | −0.098 | −0.005 | 0.054 | 0.073 | 0.095 | 0.098 | 0.179 |
| (0.375, 0, 0) | −0.123 | −0.092 | −0.051 | −0.007 | 0.005 | 0.053 | 0.089 | 0.170 |
| (0.5, 0, 0) | −0.144 | −0.095 | −0.050 | −0.026 | −0.005 | 0.047 | 0.080 | 0.183 |
| (0.5, 0.25, 0) | −0.143 | −0.110 | −0.059 | −0.039 | −0.005 | 0.042 | 0.135 | 0.201 |
| (−0.25, 0.125, 0.167) | −0.145 | −0.099 | −0.039 | 0.005 | 0.043 | 0.053 | 0.112 | 0.154 |
| (0.125, 0.125, 0.333) | −0.188 | −0.142 | −0.113 | −0.077 | 0.005 | 0.088 | 0.106 | 0.123 |
| (−0.25, 0.125, 0.5) | −0.193 | −0.134 | −0.079 | −0.056 | −0.005 | 0.072 | 0.083 | 0.142 |
| (0.5, 0.125, 0.167) | −0.140 | −0.097 | −0.081 | −0.040 | 0.006 | 0.054 | 0.098 | 0.164 |
| (0.375, 0.25, 0.167) | −0.150 | −0.124 | −0.096 | −0.035 | 0.006 | 0.071 | 0.117 | 0.195 |
| (−0.375, 0.375, 0.167) | −0.144 | −0.129 | −0.074 | −0.027 | 0.006 | 0.057 | 0.150 | 0.198 |
| (−0.375, 0.5, 0.167) | −0.131 | −0.093 | −0.053 | −0.028 | 0.007 | 0.067 | 0.180 | 0.203 |
| (−0.375, 0.5, 0.333) | −0.149 | −0.095 | −0.067 | −0.007 | 0.011 | 0.085 | 0.108 | 0.161 |
| (0.25, 0, 0.5) | −0.188 | −0.156 | −0.097 | −0.062 | 0.007 | 0.085 | 0.116 | 0.147 |
| (−0.25, 0.125, 0) | −0.133 | −0.097 | −0.008 | 0.011 | 0.027 | 0.062 | 0.079 | 0.168 |
| (0.375, 0, 0.167) | −0.161 | −0.105 | −0.073 | −0.017 | −0.008 | 0.058 | 0.105 | 0.168 |
| (−0.375, 0, 0.167) | −0.136 | −0.085 | −0.047 | −0.021 | 0.008 | 0.065 | 0.096 | 0.158 |
| (0.375, 0.375, 0.167) | −0.133 | −0.118 | −0.077 | −0.023 | −0.008 | 0.083 | 0.141 | 0.190 |
| (0.5, 0.375, 0.333) | −0.178 | −0.119 | −0.064 | −0.008 | 0.008 | 0.087 | 0.162 | 0.174 |
| (−0.125, 0.125, 0.5) | −0.200 | −0.158 | −0.113 | −0.008 | 0.011 | 0.072 | 0.092 | 0.122 |
| (0.375, 0.125, 0.167) | −0.159 | −0.117 | −0.094 | −0.039 | 0.009 | 0.080 | 0.095 | 0.172 |
| (0.5, 0.25, 0.167) | −0.143 | −0.111 | −0.090 | −0.036 | 0.009 | 0.074 | 0.122 | 0.176 |
| (0.375, 0.125, 0.333) | −0.154 | −0.126 | −0.113 | −0.049 | 0.009 | 0.074 | 0.117 | 0.175 |
| (−0.25, 0.125, 0.333) | −0.188 | −0.114 | −0.065 | −0.009 | 0.019 | 0.081 | 0.118 | 0.143 |
| (0.5, 0.125, 0) | −0.148 | −0.092 | −0.047 | −0.032 | −0.010 | 0.047 | 0.082 | 0.193 |
| (0.375, 0.375, 0) | −0.128 | −0.102 | −0.077 | −0.035 | 0.010 | 0.082 | 0.146 | 0.215 |
| (0.5, 0.125, 0.333) | −0.137 | −0.108 | −0.097 | −0.044 | 0.010 | 0.072 | 0.125 | 0.161 |
| (0.25, 0.25, 0) | −0.119 | −0.108 | −0.094 | −0.011 | 0.031 | 0.080 | 0.083 | 0.171 |
| (−0.125, 0.25, 0.167) | −0.161 | −0.106 | −0.048 | 0.011 | 0.025 | 0.063 | 0.108 | 0.163 |
| (−0.375, 0.375, 0.333) | −0.183 | −0.123 | −0.065 | −0.022 | 0.011 | 0.079 | 0.120 | 0.183 |
| (−0.125, −0.375, 0.333) | −0.145 | −0.120 | −0.057 | −0.011 | 0.030 | 0.065 | 0.108 | 0.180 |
| (0.375, 0.125, 0.5) | −0.170 | −0.123 | −0.097 | −0.038 | 0.011 | 0.081 | 0.118 | 0.152 |
| (−0.375, 0.125, 0) | −0.142 | −0.091 | −0.041 | −0.029 | 0.012 | 0.050 | 0.071 | 0.181 |
| (0.125, 0, 0.167) | −0.153 | −0.115 | −0.027 | 0.012 | 0.036 | 0.082 | 0.128 | 0.140 |
| (0.25, 0, 0.167) | −0.149 | −0.091 | −0.045 | −0.014 | 0.012 | 0.079 | 0.116 | 0.148 |
| (−0.375, 0.125, 0.167) | −0.142 | −0.081 | −0.056 | −0.039 | 0.012 | 0.056 | 0.091 | 0.157 |
| (0.375, 0.25, 0.5) | −0.204 | −0.109 | −0.094 | −0.012 | 0.055 | 0.070 | 0.106 | 0.155 |
| (−0.125, 0.125, 0) | −0.124 | −0.105 | 0.013 | 0.031 | 0.067 | 0.089 | 0.097 | 0.154 |
| (0.5, 0, 0.333) | −0.154 | −0.109 | −0.076 | −0.045 | −0.013 | 0.070 | 0.110 | 0.164 |
| (0.25, 0.125, 0.333) | −0.162 | −0.152 | −0.100 | −0.072 | 0.013 | 0.069 | 0.109 | 0.163 |
| (−0.125, 0.125, 0.167) | −0.151 | −0.103 | −0.020 | 0.014 | 0.058 | 0.086 | 0.115 | 0.142 |
| (−0.375, −0.375, 0.333) | −0.147 | −0.068 | −0.051 | −0.033 | 0.014 | 0.092 | 0.102 | 0.154 |
| (−0.25, −0.25, 0.333) | −0.194 | −0.118 | −0.018 | −0.014 | 0.069 | 0.085 | 0.100 | 0.155 |
| (0.375, 0.375, 0.5) | −0.193 | −0.121 | −0.078 | −0.014 | 0.050 | 0.090 | 0.111 | 0.154 |
| (0.375, 0.25, 0) | −0.132 | −0.107 | −0.082 | −0.024 | 0.015 | 0.078 | 0.114 | 0.187 |
| (−0.125, 0, 0.167) | −0.146 | −0.089 | −0.037 | 0.015 | 0.085 | 0.103 | 0.125 | 0.129 |
| (0.5, 0.5, 0.333) | −0.159 | −0.093 | −0.062 | −0.015 | 0.027 | 0.098 | 0.129 | 0.167 |
| (−0.25, 0.5, 0.333) | −0.164 | −0.101 | −0.060 | −0.030 | 0.015 | 0.072 | 0.092 | 0.179 |
| (−0.125, −0.25, 0.333) | −0.190 | −0.136 | −0.037 | −0.015 | 0.073 | 0.092 | 0.111 | 0.150 |
| (0.375, 0.125, 0) | −0.115 | −0.093 | −0.073 | −0.032 | 0.016 | 0.071 | 0.089 | 0.178 |
| (−0.375, 0.25, 0) | −0.125 | −0.088 | −0.067 | −0.030 | −0.016 | 0.032 | 0.099 | 0.205 |
| (0.25, 0.25, 0.167) | −0.134 | −0.121 | −0.085 | −0.065 | 0.016 | 0.070 | 0.079 | 0.208 |
| (0.5, 0.375, 0.5) | −0.179 | −0.113 | −0.062 | −0.016 | 0.043 | 0.077 | 0.111 | 0.140 |
| (0.5, 0.25, 0.5) | −0.186 | −0.107 | −0.080 | −0.017 | 0.045 | 0.054 | 0.105 | 0.171 |
| (−0.125, 0.5, 0.167) | −0.159 | −0.105 | −0.058 | −0.029 | 0.018 | 0.050 | 0.085 | 0.193 |
| (−0.25, 0.25, 0.5) | −0.213 | −0.117 | −0.099 | −0.032 | 0.018 | 0.068 | 0.072 | 0.145 |
| (0.5, 0.375, 0) | −0.111 | −0.105 | −0.060 | −0.033 | −0.019 | 0.071 | 0.165 | 0.224 |
| (0.5, 0.5, 0) | −0.098 | −0.092 | −0.046 | −0.036 | −0.019 | 0.086 | 0.165 | 0.221 |
| (−0.375, −0.375, 0.167) | −0.129 | −0.073 | −0.054 | −0.019 | 0.034 | 0.073 | 0.139 | 0.206 |
| (0.375, 0, 0.333) | −0.158 | −0.128 | −0.084 | −0.050 | −0.019 | 0.072 | 0.108 | 0.150 |
| (0.25, 0.125, 0.167) | −0.143 | −0.111 | −0.083 | −0.050 | 0.020 | 0.058 | 0.108 | 0.174 |
| (−0.125, 0.25, 0.333) | −0.183 | −0.135 | −0.071 | −0.031 | 0.020 | 0.065 | 0.109 | 0.132 |
| (0.375, 0.375, 0.333) | −0.172 | −0.099 | −0.084 | −0.036 | 0.020 | 0.084 | 0.170 | 0.195 |
| (−0.125, 0.5, 0.333) | −0.169 | −0.112 | −0.067 | −0.037 | 0.020 | 0.052 | 0.092 | 0.191 |
| (−0.25, −0.375, 0.167) | −0.125 | −0.089 | −0.043 | −0.021 | 0.048 | 0.063 | 0.109 | 0.178 |
| (−0.375, 0.375, 0) | −0.122 | −0.085 | −0.072 | −0.043 | −0.022 | 0.049 | 0.137 | 0.241 |
| (−0.25, −0.25, 0.167) | −0.149 | −0.080 | −0.063 | 0.022 | 0.071 | 0.090 | 0.115 | 0.127 |
| (0, 0, 0.167) | −0.147 | −0.130 | −0.034 | 0.023 | 0.080 | 0.088 | 0.121 | 0.148 |
| (0.25, 0.125, 0) | −0.114 | −0.092 | −0.056 | −0.024 | 0.025 | 0.088 | 0.113 | 0.145 |
| (−0.25, 0.5, 0.167) | −0.146 | −0.092 | −0.071 | −0.030 | 0.024 | 0.041 | 0.119 | 0.209 |
| (−0.125, −0.375, 0.167) | −0.121 | −0.087 | −0.046 | −0.024 | 0.027 | 0.068 | 0.101 | 0.165 |
| (−0.25, 0, 0.333) | −0.163 | −0.123 | −0.079 | −0.024 | 0.051 | 0.108 | 0.123 | 0.150 |
| (−0.375, 0.125, 0.333) | −0.161 | −0.099 | −0.067 | −0.051 | 0.024 | 0.073 | 0.129 | 0.148 |
| (−0.25, −0.375, 0.333) | −0.158 | −0.092 | −0.049 | −0.024 | 0.035 | 0.076 | 0.114 | 0.158 |
| (−0.25, 0.375, 0.333) | −0.203 | −0.113 | −0.075 | −0.046 | 0.025 | 0.073 | 0.083 | 0.181 |
| (−0.25, 0.375, 0.167) | −0.158 | −0.111 | −0.080 | −0.040 | 0.026 | 0.046 | 0.108 | 0.203 |
| (0.125, 0, 0.333) | −0.172 | −0.133 | −0.097 | −0.059 | 0.026 | 0.088 | 0.107 | 0.122 |
| (−0.125, 0.375, 0.333) | −0.186 | −0.122 | −0.095 | −0.050 | 0.026 | 0.069 | 0.080 | 0.162 |
| (−0.125, −0.125, 0.333) | −0.177 | −0.147 | −0.054 | −0.026 | 0.077 | 0.112 | 0.129 | 0.131 |
| (−0.375, 0.25, 0.5) | −0.207 | −0.112 | −0.072 | −0.030 | 0.026 | 0.059 | 0.098 | 0.161 |
| (0.25, 0.25, 0.333) | −0.146 | −0.119 | −0.094 | −0.069 | 0.027 | 0.053 | 0.126 | 0.171 |
| (−0.25, 0.25, 0.167) | −0.159 | −0.118 | −0.061 | −0.028 | 0.039 | 0.057 | 0.096 | 0.174 |
| (0.25, 0.125, 0.5) | −0.212 | −0.126 | −0.088 | −0.068 | 0.028 | 0.095 | 0.105 | 0.152 |
| (0.125, 0.125, 0.5) | −0.206 | −0.135 | −0.114 | −0.075 | 0.029 | 0.096 | 0.112 | 0.135 |
| (0.5, 0.25, 0.333) | −0.173 | −0.127 | −0.075 | −0.032 | 0.031 | 0.066 | 0.151 | 0.170 |
| (−0.125, 0.375, 0.167) | −0.166 | −0.130 | −0.064 | −0.033 | 0.032 | 0.066 | 0.079 | 0.192 |
| (−0.25, 0.25, 0.333) | −0.176 | −0.137 | −0.080 | −0.032 | 0.036 | 0.062 | 0.106 | 0.147 |
| (−0.125, 0, 0.333) | −0.157 | −0.135 | −0.102 | −0.034 | 0.075 | 0.112 | 0.117 | 0.135 |
| (0.5, 0, 0.5) | −0.158 | −0.122 | −0.089 | −0.053 | −0.034 | 0.078 | 0.114 | 0.160 |
| (0.375, 0.25, 0.333) | −0.168 | −0.113 | −0.090 | −0.053 | 0.035 | 0.068 | 0.145 | 0.178 |
| (−0.375, 0.25, 0.167) | −0.135 | −0.109 | −0.091 | −0.044 | 0.039 | 0.042 | 0.107 | 0.170 |
| (0.25, 0.25, 0.5) | −0.209 | −0.111 | −0.071 | −0.047 | 0.039 | 0.082 | 0.114 | 0.139 |
| (0.375, 0, 0.5) | −0.165 | −0.144 | −0.073 | −0.053 | −0.041 | 0.079 | 0.124 | 0.146 |
| (−0.375, 0.25, 0.333) | −0.165 | −0.108 | −0.095 | −0.046 | 0.042 | 0.063 | 0.120 | 0.164 |
| (0, 0, 0.5) | −0.192 | −0.150 | −0.126 | −0.083 | 0.042 | 0.054 | 0.132 | 0.135 |
| (0.125, 0, 0.5) | −0.192 | −0.145 | −0.127 | −0.074 | 0.044 | 0.092 | 0.105 | 0.136 |
| (0, 0, 0.333) | −0.148 | −0.143 | −0.114 | −0.053 | 0.055 | 0.081 | 0.125 | 0.128 |

For the density VASP printed:

```
       N       E                     dE             d eps       ncg     rms          rms(c)
DAV:   1    -0.177783186646E+04   -0.17778E+04   -0.25834E+01 34965   0.330E+01    0.105E+01
DAV:   2    -0.177593650583E+04    0.18954E+01   -0.10070E+01 29700   0.258E+01    0.623E+00
DAV:   3    -0.177602871211E+04   -0.92206E-01   -0.38108E+00 31905   0.101E+01    0.610E+00
DAV:   4    -0.177611181179E+04   -0.83100E-01   -0.90997E-01 29325   0.642E+00    0.518E+00
DAV:   5    -0.177616480932E+04   -0.52998E-01   -0.45730E-01 26535   0.118E+01    0.211E+00
DAV:   6    -0.177621257675E+04   -0.47767E-01   -0.46154E-01 29355   0.551E+00    0.812E-01
DAV:   7    -0.177623340537E+04   -0.20829E-01   -0.26575E-01 27120   0.371E+00    0.504E-01
DAV:   8    -0.177624631343E+04   -0.12908E-01   -0.15112E-01 27450   0.254E+00    0.373E-01
DAV:   9    -0.177626067266E+04   -0.14359E-01   -0.13999E-01 24045   0.189E+00    0.366E-01
DAV:  10    -0.177626784294E+04   -0.71703E-02   -0.73106E-02 23115   0.151E+00    0.218E-01
DAV:  11    -0.177627403166E+04   -0.61887E-02   -0.60400E-02 26565   0.877E-01    0.121E-01
DAV:  12    -0.177627746711E+04   -0.34355E-02   -0.26458E-02 22785   0.572E-01    0.912E-02
DAV:  13    -0.177627905888E+04   -0.15918E-02   -0.12831E-02 18450   0.467E-01    0.157E-01
DAV:  14    -0.177627928667E+04   -0.22779E-03   -0.17070E-03 16935   0.396E-01    0.975E-02
DAV:  15    -0.177627938561E+04   -0.98934E-04   -0.43289E-04 14700   0.405E-01    0.860E-02
DAV:  16    -0.177627948899E+04   -0.10338E-03   -0.23860E-04 12330   0.380E-01    0.546E-02
DAV:  17    -0.177627944156E+04    0.47430E-04   -0.18657E-04 11985   0.321E-01    0.364E-02
DAV:  18    -0.177627966922E+04   -0.22766E-03   -0.20394E-03 18180   0.129E-01    0.566E-02
DAV:  19    -0.177627970252E+04   -0.33294E-04   -0.24720E-04 12000   0.963E-02    0.701E-02
DAV:  20    -0.177627973272E+04   -0.30202E-04   -0.36788E-04 12615   0.811E-02    0.505E-02
DAV:  21    -0.177627974617E+04   -0.13451E-04   -0.14454E-04 11670   0.599E-02    0.550E-02
DAV:  22    -0.177627975718E+04   -0.11014E-04   -0.12017E-04 11550   0.438E-02    0.512E-02
DAV:  23    -0.177627976406E+04   -0.68733E-05   -0.10130E-04 11535   0.972E-02    0.614E-02
DAV:  24    -0.177627976827E+04   -0.42130E-05   -0.85198E-05 11460   0.378E-02
   1 F= -.17762798E+04 E0= -.17761705E+04  d E =-.218481E+00
```

### The Fermi surface

Counting the electrons on the fine mesh at 300 K puts the Fermi level −1 meV from VASP's. The sheets are:

| Band | Share of the zone filled | States per eV and cell | Speed (10⁶ m/s) | Width (eV) |
| --- | --- | --- | --- | --- |
| 546 | 0.997 | 0.257 | 0.058 | 0.12 |
| 547 | 0.982 | 1.33 | 0.054 | 0.09 |
| 548 | 0.901 | 6.11 | 0.074 | 0.14 |
| 549 | 0.717 | 13.7 | 0.064 | 0.14 |
| 550 | 0.320 | 14.6 | 0.070 | 0.13 |
| 551 | 0.064 | 4.56 | 0.048 | 0.08 |
| 552 | 0.016 | 1.24 | 0.060 | 0.13 |
| 553 | 0.002 | 0.176 | 0.056 | 0.12 |

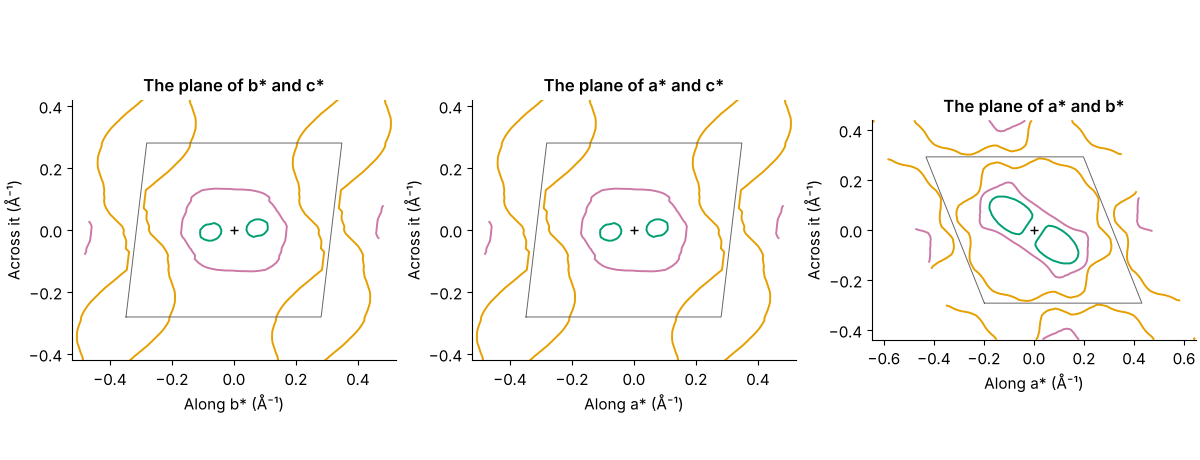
The Fermi surface of Lu6GeAu (F2), cut by three planes through Γ, which the cross marks. The grey outline is one cell of the reciprocal lattice, whose a*, b* and c* lie along the Cartesian directions (0.55, −0.83, 0.12), (0.55, 0.83, 0.12) and (0.00, 0.00, 1.00). Colours tell the bands apart.

### Conduction

With one time τ between collisions, σ/τ = e² ∑ vv (−∂f/∂E) over a unit volume. At 300 K, in 10¹⁹ S/(m s), it is:

```
    0.938     0.000     0.088
    0.000     0.692     0.000
    0.088     0.000     0.764
```

Each principal value gives a plasma energy ħ√(σ/τε₀). With one free path λ instead, σ/λ is the same sum with each term over its speed. In 10¹⁴ S/m² it is:

```
    1.248     0.000     0.090
    0.000     0.983     0.000
    0.090     0.000     1.044
```

8 bands cross the Fermi level, with 0.88 states per eV and atom and a root mean square speed of 0.066×10⁶ m/s. The unscreened plasma energies along the principal axes are 0.58, 0.60 and 0.69 eV. The product of the resistivity and the free path is 92×10⁻¹⁶ Ω m², the inverse of the mean σ/λ, which is for grains side by side.

| T (K) | Fermi level (meV) | States per eV and atom | σ/τ (S/(m s)) | σ/τ on the coarser mesh | S (μV/K) | S on the coarser mesh |
| --- | --- | --- | --- | --- | --- | --- |
| 300 | −1 | 0.878 | 7.98×10¹⁸ | 4.08×10¹⁸ | +10.2 | +0.9 |
| 600 | +1 | 0.912 | 7.65×10¹⁸ | 4.04×10¹⁸ | +9.4 | +4.9 |
| 900 | +2 | 0.924 | 7.69×10¹⁸ | 4.10×10¹⁸ | +10.5 | +12.1 |

### Limits

With the bands that adjoin them, those at the Fermi level span at least 1.5 eV. A large cell folds its bands, so one band's width doesn't show that the electrons are localised. Two bands touch within 0.1 eV of the Fermi level. The Fourier series rounds that crossing, which tends to make the density of states too high and the speeds too low. Spin–orbit coupling, which is strong on Au, may split bands and reshape the sheets. A mesh twice as coarse, on the same density, changes the mean σ/τ by 49%, and a Fourier series smooths the places where bands cross. Spin–orbit coupling is left out. The time between collisions wasn't calculated, since that needs the coupling to phonons, so no resistivity is predicted. One time for all carriers often gives a metal's Seebeck coefficient the wrong sign.
